# Simulated properties of ZnFeNiI6, polymorph S194

The nominal charges in ZnFeNiI6 are Zn +2, Fe +2, Ni +2 and I -1. A structure search gave the polymorphs and their orderings their names. “The learned potential” is the interatomic potential of that search. Our DFT code, like VASP, is a plane-wave DFT code. r²SCAN+EpsX is a hybrid whose share of exact exchange is set by the crystal's calculated ε∞. These logs supplement a report on the compound, whose other calculations supply the inputs that aren't derived here.

S194, an ordered state, as relaxed in r²SCAN+rVV10 with no U, in fractional coordinates:
P1; a 4.086, b 6.989, c 20.491, α 89.1, β 89.9, γ 90.0
Zn 0.012 0.838 0.548
Zn 0.011 0.452 0.461
Fe 0.516 0.653 0.846
Fe 0.015 0.154 0.846
Ni 0.012 0.138 0.169
Ni 0.512 0.638 0.169
I 0.012 0.823 0.768
I 0.511 0.983 0.924
I 0.512 0.011 0.599
I 0.013 0.809 0.096
I 0.513 0.308 0.096
I 0.012 0.469 0.242
I 0.019 0.482 0.924
I 0.512 0.279 0.410
I 0.012 0.809 0.421
I 0.013 0.482 0.588
I 0.512 0.966 0.242
I 0.520 0.325 0.768
Zn has 4 I at 2.60–2.61 Å; Fe has 6 I at 2.82–2.86 Å; Ni has 6 I at 2.76–2.79 Å.
By those neighbours, the Zn polyhedra share corners and edges with one another and form chains; the Fe polyhedra share edges with one another and form sheets; the Ni polyhedra share edges with one another and form sheets. All the bonds between cations and anions together form chains and sheets.

A calculation below may use another cell or other axes, or relax the structure again.

## Magnetism of ZnFeNiI6, polymorph S194

These runs look for the magnetic ground state. They fix a Hubbard U, try several fillings of the open shells, and go on to compare spin orders where there are any to compare.

Starting structure, polymorph S194, as r²SCAN+rVV10 relaxed it
atoms  volume (Å³ an atom)
18     32.502

Our DFT code, linear response in r²SCAN+U, polymorph S194, in a first state, with U in = Fe 4.0 eV, Ni 4.0 eV, cell repeated 2×1×1
Crystal: 36 atoms, lattice volume = 1170.074 Å³
Fe (atom 0 and its equivalents): n₀ = 6.2817, χ₀ = -0.1048 eV⁻¹, χ = -0.0771 eV⁻¹, U = 3.424 eV
Fe (atom 1 and its equivalents): n₀ = 6.2797, χ₀ = -0.1044 eV⁻¹, χ = -0.0769 eV⁻¹, U = 3.418 eV
Ni (atom 2 and its equivalents): n₀ = 8.4001, χ₀ = -0.1809 eV⁻¹, χ = -0.1049 eV⁻¹, U = 4.006 eV
Ni (atom 3 and its equivalents): n₀ = 8.4031, χ₀ = -0.1821 eV⁻¹, χ = -0.1052 eV⁻¹, U = 4.015 eV

Our DFT code, linear response in r²SCAN+U, polymorph S194, in the lowest state of the search below, with U in = Fe 3.42 eV, Ni 4.01 eV, cell repeated 2×1×1
Crystal: 36 atoms, lattice volume = 1170.074 Å³
Fe (atom 0 and its equivalents): n₀ = 6.3013, χ₀ = -0.1149 eV⁻¹, χ = -0.0820 eV⁻¹, U = 3.488 eV
Fe (atom 1 and its equivalents): n₀ = 6.2992, χ₀ = -0.1145 eV⁻¹, χ = -0.0819 eV⁻¹, U = 3.483 eV
Ni (atom 2 and its equivalents): n₀ = 8.3997, χ₀ = -0.1807 eV⁻¹, χ = -0.1048 eV⁻¹, U = 4.005 eV
Ni (atom 3 and its equivalents): n₀ = 8.4027, χ₀ = -0.1818 eV⁻¹, χ = -0.1051 eV⁻¹, U = 4.014 eV

U by element, polymorph S194. The U used comes from the state before the last search, as the mean over that element's sites, and the last column is how far it moves when recalculated in that search's lowest state
element  U used (eV)  from             change (eV)
Fe       3.42         linear response  0.07
Ni       4.01         linear response  0.0

Occupation-matrix control in r²SCAN+U, polymorph S194, Fe with 6 electrons: 9 of 9 starts converged (the shell has 5 high-spin fillings), and the lowest 9 are listed
start                         above lowest (eV an ion)  gap (eV)  moments (μB)
↑ z2 xz yz x2-y2 xy, ↓ xy     0.0000                    1.92      Fe +3.66,+3.67 Ni +1.60,+1.60 I |m| 0.00 to 0.13
↑ z2 xz yz x2-y2 xy, ↓ yz     0.0000                    1.92      Fe +3.67,+3.67 Ni +1.60,+1.60 I |m| 0.00 to 0.13
↑ z2 xz yz x2-y2 xy, ↓ xz     0.0001                    1.92      Fe +3.66,+3.67 Ni +1.60,+1.60 I |m| 0.00 to 0.13
↑ z2 xz yz x2-y2 xy, ↓ z2     0.5978                    1.50      Fe +3.70,+3.70 Ni +1.60,+1.60 I |m| 0.00 to 0.13
↑ z2 xz yz x2-y2 xy, ↓ x2-y2  0.5995                    1.43      Fe +3.71,+3.71 Ni +1.60,+1.60 I |m| 0.00 to 0.13
↑ z2 xz yz xy, ↓ xz xy        1.4351                    0.39      Fe +2.27,+2.28 Ni +1.60,+1.60 I |m| 0.00 to 0.13
↑ z2 xz yz xy, ↓ yz xy        1.4788                    0.29      Fe +2.23,+2.23 Ni +1.60,+1.60 I |m| 0.00 to 0.13
↑ xz yz xy, ↓ xz yz xy        2.1307                    1.93      Fe +0.00,+0.00 Ni +1.60,+1.60 I |m| 0.00 to 0.13
↑ z2 yz xy, ↓ z2 yz xy        3.5194                    0.91      Fe +0.00,+0.00 Ni +1.60,+1.60 I |m| 0.00 to 0.13

Occupation-matrix control in r²SCAN+U, polymorph S194, Ni with 8 electrons: 12 of 12 starts converged (the shell has 10 high-spin fillings), and the lowest 10 are listed
start                               above lowest (eV an ion)  gap (eV)  moments (μB)
↑ xz yz x2-y2 xy, ↓ xz yz x2-y2 xy  0.0000                    1.93      Fe +3.66,+3.67 Ni -1.60,-1.60 I |m| 0.00 to 0.13
↑ z2 xz yz x2-y2 xy, ↓ xz yz xy     0.0028                    1.92      Fe +3.66,+3.67 Ni +1.60,+1.60 I |m| 0.00 to 0.13
↑ z2 xz yz x2-y2 xy, ↓ z2 xz yz     0.0028                    1.92      Fe +3.66,+3.67 Ni +1.60,+1.60 I |m| 0.00 to 0.13
↑ z2 xz yz x2-y2 xy, ↓ z2 xz x2-y2  0.0028                    1.92      Fe +3.66,+3.67 Ni +1.60,+1.60 I |m| 0.00 to 0.13
↑ z2 xz yz x2-y2 xy, ↓ z2 yz x2-y2  0.0028                    1.92      Fe +3.66,+3.67 Ni +1.60,+1.60 I |m| 0.00 to 0.13
↑ z2 xz yz x2-y2 xy, ↓ z2 x2-y2 xy  0.0028                    1.92      Fe +3.66,+3.67 Ni +1.60,+1.60 I |m| 0.00 to 0.13
↑ z2 xz yz xy, ↓ z2 xz yz xy        0.0028                    1.92      Fe +3.66,+3.67 Ni +1.60,+1.60 I |m| 0.00 to 0.13
↑ z2 xz yz x2-y2 xy, ↓ xz x2-y2 xy  0.6695                    1.35      Fe +3.66,+3.67 Ni +1.69,+1.69
↑ z2 xz yz x2-y2 xy, ↓ z2 xz xy     0.6695                    1.35      Fe +3.66,+3.67 Ni +1.69,+1.69
↑ z2 xz yz x2-y2 xy, ↓ yz x2-y2 xy  0.6708                    1.35      Fe +3.66,+3.67 Ni +1.69,+1.69

U-ramping in r²SCAN+U, polymorph S194
share of U  E (eV)         gap (eV)
0           -117657.50592  0.642
0.1         -117657.16782  0.945
0.2         -117656.8429   1.228
0.4         -117656.22447  1.542
0.6         -117655.64374  1.665
0.8         -117655.09921  1.785
1           -117654.58957  1.921

The routes to the ground state at that U, polymorph S194. Each is named for its start, which the run is free to leave. The fillings tried have the nominal charge's count of electrons, or one within an electron of it. Where none of them beat the state that the search began with, an element's lowest filling is that state's
route                          E (eV)         gap (eV)  moments (μB)
lowest of all                  -117654.60152  1.933     Fe +3.66,+3.67 Ni -1.60,-1.60 I |m| 0.00 to 0.13
each element's lowest filling  -117654.59585  1.917     Fe +3.66,+3.67 Ni +1.60,+1.60 I |m| 0.00 to 0.13
Our code's search              -117654.60152  1.933     Fe +3.66,+3.67 Ni -1.60,-1.60 I |m| 0.00 to 0.13
U-ramping                      -117654.58957  1.921     Fe +3.67,+3.67 Ni +1.60,+1.60 I |m| 0.00 to 0.13

The state that goes on, after relaxation of the cell and atoms in r²SCAN+U+D4, polymorph S194
state      atoms  volume (Å³ an atom)  space group  E (eV)         gap (eV)  moments (μB)
filling 1  18     33.613               Pm           -117657.11865  1.859     Fe +3.69,+3.69 Ni +1.63,+1.62 I |m| 0.00 to 0.13

The primitive cell to which the supercells and wavevectors below refer, and its spins, polymorph S194
a =   4.1036   0.0009   0.0020  (Å; length 4.104)
b =  -0.0002   7.0692   0.0235  (Å; length 7.069)
c =   0.0044  -0.2547  20.8559  (Å; length 20.858)
element  fractional position   moment (μB)
Fe       0.4876 0.6532 0.1548  +3.69
Fe       0.9880 0.1535 0.1547  +3.69
Ni       0.9891 0.1367 0.8302  +1.63
Ni       0.4889 0.6369 0.8304  +1.62

Collinear spin orders in r²SCAN+U, polymorph S194: the lowest 14 of 50, each against parallel spins in its own supercell (rows of the matrix on the primitive cell)
supercell    spins         above parallel (meV a primitive cell)  gap (eV)
100/010/001  uudd          -4.070                                 1.89
100/011/003  uuuddudddduu  -0.690                                 1.92
100/011/003  uuuuduuddddd  -0.430                                 1.92
101/011/003  uuuudduudduu  -0.081                                 1.89
100/011/003  uuuuddududdd  0.112                                  1.92
101/010/003  uudddudduddd  0.332                                  1.86
100/011/002  uuuddddu      0.434                                  1.94
100/011/002  uduududd      0.534                                  1.94
101/010/002  uuuudduu      0.536                                  1.86
100/011/002  uudddduu      0.941                                  1.94
100/011/002  udduduud      1.405                                  1.94
100/011/002  udddduuu      1.928                                  1.94
100/011/003  uuuuududdudd  2.004                                  1.92
100/011/002  uuuuuudd      2.795                                  1.93

The order that is called the lowest from here on, polymorph S194
uudd in 100/010/001
By total energy a primitive cell, a run in another supercell lies below it, because the two supercells' parallel starts differ by more than its lead over that run. That can come from their k-meshes, or from a parallel start trapped in a higher state, which would flatter its supercell's orders, so this order may not be the lowest.

Heisenberg fit, E = −Σ J s·s′ over pairs of unit spins within 13.5 Å, polymorph S194: 50 orders, rms energy 16.261 meV, rms miss of an order that is left out 0.267 meV
pair   distance (Å)  pairs a cell  J (meV)  error (meV)
Fe–Fe  4.08–4.10     6             1.209    0.033
Fe–Fe  7.07–7.10     6             0.006    0.011
Fe–Fe  8.17–8.21     6             -0.492   0.009
Fe–Fe  10.80–10.83   8             -0.015   0.009
Fe–Fe  10.85–10.85   4             -0.501   0.036
Fe–Fe  12.26–12.26   4             -0.041   0.010
Fe–Fe  12.31–12.31   2             -0.245   0.032
Fe–Ni  6.77–6.77     2             0.005    0.024
Fe–Ni  7.88–7.92     8             -0.047   0.010
Fe–Ni  7.93–7.93     4             -0.110   0.017
Fe–Ni  9.75–9.79     6             -0.101   0.012
Fe–Ni  9.83–9.83     6             -0.141   0.012
Fe–Ni  10.57–10.58   4             -0.004   0.013
Fe–Ni  10.64–10.65   8             0.004    0.011
Fe–Ni  12.70–12.74   8             -0.055   0.011
Fe–Ni  12.77–12.81   16            0.044    0.010
Ni–Ni  4.09–4.10     6             3.113    0.026
Ni–Ni  7.07–7.10     6             0.062    0.011
Ni–Ni  8.17–8.21     6             -0.970   0.009
Ni–Ni  10.80–10.85   9             -0.012   0.009
Ni–Ni  10.85–10.85   3             -0.074   0.033
Ni–Ni  12.26–12.26   4             -0.040   0.010
Ni–Ni  12.31–12.31   2             -0.159   0.029

Classical Monte Carlo on the fitted couplings, without anisotropy, polymorph S194. The order parameter m is the root of the spins' share in their strongest wavevector, and the other columns are the largest cell's. χ is from the net moment's mean square with nothing subtracted, so in a cell with a net moment it grows with the cell
T (K)  m, 480 spins  m, 896 spins  m, 3840 spins  C (k_B a spin)  χ (μB/T a spin)  net moment / saturation  wavevector
2.62   0.835         0.846         0.584          1.03            0.0561           0.005                    0.15 0 0.75
3.48   0.754         0.723         0.561          0.91            0.0562           0.005                    0.15 0 0.75
4.62   0.677         0.682         0.551          1.22            0.0607           0.006                    0.15 0 0.25
5.71   0.647         0.754         0.600          1.17            0.0542           0.007                    0.15 0 0.75
7.58   0.598         0.702         0.529          1.11            0.0626           0.008                    0.15 0 0.75
10     0.552         0.678         0.489          1.03            0.0639           0.010                    0.15 0 0
12.4   0.515         0.592         0.458          1.25            0.0655           0.011                    0.15 0 0.75
16.5   0.361         0.481         0.361          1.25            0.0717           0.013                    0.15 0 0.75
20.4   0.298         0.299         0.168          1.27            0.0753           0.015                    0.15 0 0.5
27.1   0.246         0.198         0.107          0.75            0.0808           0.018                    0.15 0 0.75

Peaks in that Monte Carlo, polymorph S194
spins  peak of m's variance (K)  maximum of smoothed C (K)  its height (k_B a spin)
480    4.24                      14.3                       1.47
896    8.13                      17.7                       1.70
3840   8.66                      14.3                       1.46
peak of m's variance for 8 sets of couplings drawn from the fit's errors, each cooled through half as many temperatures, 480 spins (K): 6.72, 5.18, 8.77, 5.23, 3.18, 8.15, 4.45, 6.75
their standard deviation (K): 1.89
m at the lowest temperature (2 K), from the smallest cell to the largest: 0.828, 0.731, 0.568
the largest cell's strongest wavevector at the 22 temperatures below the peak: 0.15 0 0.75 at 13; 0.15 0 0.25 at 7; 0.15 0 0 at 1; 0.15 0 0.5 at 1
its highest m there: 0.666, too low to establish an order with one wavevector

The lowest order after its own relaxation in r²SCAN+U+D4, polymorph S194
state         atoms  volume (Å³ an atom)  space group  E (eV)         gap (eV)  moments (μB)
lowest order  18     33.613               Pm           -117657.12281  1.868     Fe +3.68,+3.68 Ni -1.63,-1.62 I |m| 0.00 to 0.13



Our DFT code, the lowest of the runs with spin–orbit coupling, polymorph S194. Fully relativistic potentials give this energy a zero of its own.
r²SCAN+U gives a shell that isn't half full too little orbital moment, in an f shell by several times, so its orbital and total moments here are unreliable
Magnetization: |M| = 4.0112 μB,  M = (+4.0112, +0.0000, -0.0000) μB
E sigma→0 (E₀):  -117500.543111 eV
--- Hubbard shell moments (per corrected site; Tr N in electrons; μ in μ_B) ---
  shell 0 (Fe): Tr N=6.2922  μ_S=(+3.6917, +0.0000, +0.0000)  μ_L=(+0.0714, +0.0001, +0.0000)  μ=(+3.7631, +0.0001, +0.0000)
  shell 1 (Fe): Tr N=6.2908  μ_S=(+3.6933, -0.0000, -0.0000)  μ_L=(+0.0714, -0.0001, -0.0000)  μ=(+3.7646, -0.0001, -0.0000)
  shell 2 (Ni): Tr N=8.3891  μ_S=(-1.5942, -0.0000, -0.0000)  μ_L=(-0.0737, +0.0000, +0.0001)  μ=(-1.6678, +0.0000, +0.0001)
  shell 3 (Ni): Tr N=8.3915  μ_S=(-1.5916, -0.0000, +0.0000)  μ_L=(-0.0734, +0.0001, +0.0001)  μ=(-1.6650, +0.0000, +0.0001)

Our DFT code, high-frequency dielectric tensor by linear response in HSE06, polymorph S194, and the hybrid's share of exact exchange
  4.762   -0.001    0.000
 -0.001    4.914   -0.060
  0.000   -0.060    3.951
3 / trace = 3 / 13.627 = 0.22
Our DFT code warned that the k-mesh looks too coarse for this response.

On the structure relaxed in r2SCAN+EpsX+D4, polymorph S194 (18 atoms, Pm, 33.06 Å³ an atom). The gaps are between the points of a coarse k-mesh, and so are upper limits
method and order                E (eV)         gap (eV)  net moment (μB)  moments (μB)
r2SCAN+EpsX+D4, lowest order    -117654.59164  3.493     4.0              Fe +3.67,+3.68 Ni -1.63,-1.62 I |m| 0.00 to 0.14
r2SCAN+EpsX+D4, parallel spins  -117654.58736  3.482     12.0             Fe +3.68,+3.68 Ni +1.63,+1.63 I |m| 0.00 to 0.14
HSE06+D4, lowest order          -117498.68779  2.462     4.0              Fe +3.64,+3.65 Ni -1.56,-1.56 I |m| 0.00 to 0.15

The lowest order's own cell after that relaxation, and its moments over 0.3 μB, polymorph S194
a =   4.1139   0.0007   0.0015  (Å; length 4.114)
b =  -0.0006   7.0056   0.0182  (Å; length 7.006)
c =   0.0017  -0.2672  20.6471  (Å; length 20.649)
element  fractional position   moment (μB)
Fe       0.4874 0.6525 0.1544  +3.67
Fe       0.9876 0.1527 0.1545  +3.68
Ni       0.9883 0.1370 0.8308  -1.63
Ni       0.4881 0.6373 0.8310  -1.62

### Limits

An order is the lowest only among the collinear ones that were tried, and on the one state of the open shells that they started from. Any temperature is for classical spins with fitted couplings. For an open f shell that isn't half filled, those leave out the shell's large anisotropy, and the temperature is no prediction.

## Thermal expansion and heat capacity of polymorph S194

The phonons here are calculated in the learned interatomic potential that was used for the structure search.

A harmonic crystal doesn't expand. A real one does because its frequencies change with strain, so that straining it can lower the phonons' free energy at the cost of some elastic energy. Two routes are taken. The first expands to first order about the static structure, which gives every direction. The second finds the least of the free energy over several volumes, which also gives the bulk modulus against temperature, but it keeps the static shape of the cell at each volume. Neither includes the change of frequency that the phonons' own amplitudes bring.

### Polymorph S194

The structure (P1, 18 atoms) was taken from DFT and relaxed again in the learned potential, since phonons need a structure at rest in the forces that are used. Its volume went from 32.502 to 31.824 Å³ per atom, a change of −2.1%, and the furthest that an atom moved within the cell was 0.049 Å. The conventional cell is then a = 4.022, b = 7.011 and c = 20.317 Å, with α = 89.1°, β = 90.0° and γ = 90.0°.

The force constants come from moving each of the 18 atoms of the primitive cell by ±0.02 Å along three axes, in a supercell of 216 atoms whose shortest repeat is 18.5 Å. On a mesh of 20×12×4 wave vectors, which avoids Γ, the frequencies reach 6.88 THz and average 3.12 THz. The lowest is 0.14 THz, so none is imaginary.

The mesh's modes are spread as follows, per atom of the crystal. Each mode is divided among the elements by their shares of its kinetic energy.

| Frequency (THz) | All | Fe | Ni | Zn | I |
| --- | --- | --- | --- | --- | --- |
| 0.00 to 0.23 | 0.0016 | 0.0001 | 0.0001 | 0.0001 | 0.0013 |
| 0.23 to 0.46 | 0.0095 | 0.0005 | 0.0005 | 0.0008 | 0.0077 |
| 0.46 to 0.69 | 0.0301 | 0.0016 | 0.0012 | 0.0032 | 0.0241 |
| 0.69 to 0.92 | 0.0738 | 0.0030 | 0.0021 | 0.0112 | 0.0576 |
| 0.92 to 1.15 | 0.1130 | 0.0048 | 0.0039 | 0.0128 | 0.0915 |
| 1.15 to 1.38 | 0.1236 | 0.0059 | 0.0038 | 0.0112 | 0.1027 |
| 1.38 to 1.60 | 0.1431 | 0.0073 | 0.0043 | 0.0138 | 0.1177 |
| 1.60 to 1.83 | 0.1625 | 0.0113 | 0.0051 | 0.0155 | 0.1305 |
| 1.83 to 2.06 | 0.1771 | 0.0123 | 0.0060 | 0.0142 | 0.1446 |
| 2.06 to 2.29 | 0.2468 | 0.0103 | 0.0063 | 0.0136 | 0.2166 |
| 2.29 to 2.52 | 0.2622 | 0.0093 | 0.0058 | 0.0059 | 0.2411 |
| 2.52 to 2.75 | 0.1244 | 0.0064 | 0.0037 | 0.0041 | 0.1103 |
| 2.75 to 2.98 | 0.1046 | 0.0083 | 0.0022 | 0.0002 | 0.0939 |
| 2.98 to 3.21 | 0.0546 | 0.0003 | 0.0046 | 0.0000 | 0.0498 |
| 3.21 to 3.44 | 0.1444 | 0.0009 | 0.0037 | 0.0000 | 0.1398 |
| 3.44 to 3.67 | 0.1306 | 0.0002 | 0.0007 | 0.0002 | 0.1294 |
| 3.67 to 3.90 | 0.0407 | 0.0001 | 0.0001 | 0.0020 | 0.0386 |
| 3.90 to 4.13 | 0.2516 | 0.0828 | 0.0743 | 0.0030 | 0.0915 |
| 4.13 to 4.36 | 0.1456 | 0.0399 | 0.0611 | 0.0014 | 0.0431 |
| 4.36 to 4.58 | 0.0759 | 0.0242 | 0.0370 | 0.0001 | 0.0147 |
| 4.58 to 4.81 | 0.1074 | 0.0150 | 0.0282 | 0.0310 | 0.0331 |
| 4.81 to 5.04 | 0.0870 | 0.0193 | 0.0508 | 0.0026 | 0.0144 |
| 5.04 to 5.27 | 0.1032 | 0.0379 | 0.0263 | 0.0162 | 0.0228 |
| 5.27 to 5.50 | 0.0634 | 0.0280 | 0.0011 | 0.0179 | 0.0165 |
| 5.50 to 5.73 | 0.0602 | 0.0032 | 0.0001 | 0.0369 | 0.0200 |
| 5.73 to 5.96 | 0.0704 | 0.0003 | 0.0002 | 0.0483 | 0.0216 |
| 5.96 to 6.19 | 0.0231 | 0.0001 | 0.0001 | 0.0160 | 0.0069 |
| 6.19 to 6.42 | 0.0148 | 0.0001 | 0.0000 | 0.0109 | 0.0038 |
| 6.42 to 6.65 | 0.0389 | 0.0000 | 0.0000 | 0.0281 | 0.0107 |
| 6.65 to 6.88 | 0.0157 | 0.0000 | 0.0000 | 0.0121 | 0.0036 |

#### Heat capacity and entropy

With x = hν/kT, a mode adds k·x²eˣ/(eˣ − 1)² to the heat capacity, k[x/(eˣ − 1) − ln(1 − e⁻ˣ)] to the entropy, and hν/2 + kT ln(1 − e⁻ˣ) to the free energy. These are averaged over the mesh, and given per atom. The mean square frequency is 11.97 THz², which corresponds to a Debye temperature of (h/k)·√(5⟨ν²⟩/3) = 214 K.

| T (K) | Free energy (meV) | Energy (meV) | Entropy (k) | Cv (k) | Cv (J/(g K)) |
| --- | --- | --- | --- | --- | --- |
| 0 | 19.36 | 19.36 | 0.0000 | 0.0000 | 0.0000 |
| 30 | 18.99 | 20.17 | 0.4554 | 0.8735 | 0.0694 |
| 40 | 18.47 | 21.09 | 0.7613 | 1.2627 | 0.1004 |
| 50 | 17.68 | 22.33 | 1.0793 | 1.5882 | 0.1263 |
| 75 | 14.52 | 26.40 | 1.8389 | 2.1410 | 0.1702 |
| 100 | 9.82 | 31.37 | 2.5006 | 2.4444 | 0.1943 |
| 125 | 3.81 | 36.84 | 3.0664 | 2.6178 | 0.2081 |
| 150 | −3.33 | 42.60 | 3.5538 | 2.7233 | 0.2165 |
| 200 | −20.44 | 54.62 | 4.3550 | 2.8375 | 0.2256 |
| 250 | −40.63 | 66.98 | 4.9949 | 2.8938 | 0.2300 |
| 300 | −63.33 | 79.52 | 5.5255 | 2.9254 | 0.2326 |
| 350 | −88.13 | 92.17 | 5.9780 | 2.9448 | 0.2341 |
| 400 | −114.76 | 104.89 | 6.3722 | 2.9576 | 0.2351 |
| 450 | −142.98 | 117.65 | 6.7210 | 2.9664 | 0.2358 |
| 500 | −172.62 | 130.44 | 7.0339 | 2.9727 | 0.2363 |
| 600 | −235.65 | 156.10 | 7.5767 | 2.9810 | 0.2370 |
| 700 | −302.97 | 181.81 | 8.0366 | 2.9860 | 0.2374 |
| 800 | −373.98 | 207.56 | 8.4356 | 2.9893 | 0.2376 |
| 900 | −448.22 | 233.33 | 8.7878 | 2.9915 | 0.2378 |
| 1000 | −525.33 | 259.11 | 9.1031 | 2.9931 | 0.2379 |

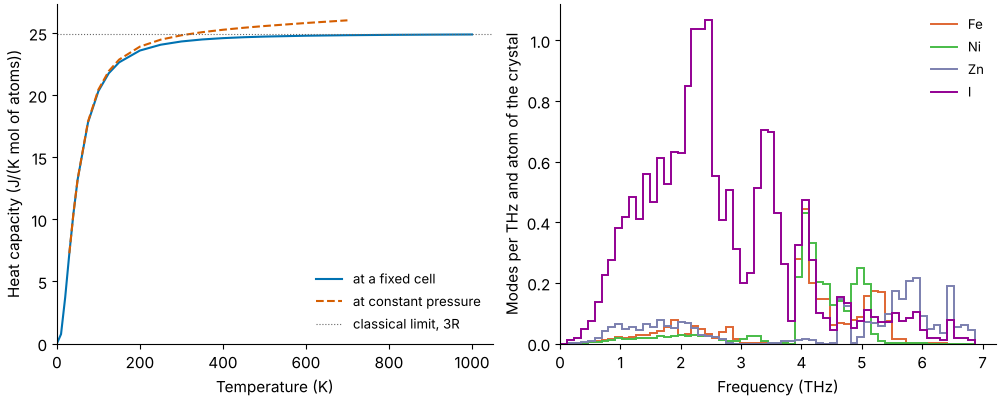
The lattice's heat capacity in S194 (left), and the density of the phonons from which it comes, divided among the elements by their shares of each mode's kinetic energy (right). The curve at constant pressure ends before the strain from warming passes 1.7% in the mean or 3% in one direction.

#### Stiffness

The cell was strained by ±0.6% in each of the six Voigt directions, with shears as engineering strains, and its atoms were relaxed each time. x, y and z are the Cartesian axes in which the conventional cell's unit vectors are a = (−1.000, 0.000, 0.000), b = (0.000, 1.000, 0.000), c = (0.000, 0.016, −1.000). Stresses are in GPa, and positive in tension.

| Strain | xx | yy | zz | yz | xz | xy | Energy (meV/atom) | Largest shift (Å) |
| --- | --- | --- | --- | --- | --- | --- | --- | --- |
| +xx | 0.354 | 0.111 | 0.037 | 0.002 | 0.000 | 0.000 | 0.213 | 0.010 |
| −xx | −0.371 | −0.113 | −0.038 | −0.003 | 0.000 | 0.000 | 0.219 | 0.010 |
| +yy | 0.109 | 0.328 | 0.042 | −0.007 | 0.000 | 0.000 | 0.197 | 0.010 |
| −yy | −0.115 | −0.343 | −0.044 | 0.008 | 0.000 | 0.000 | 0.203 | 0.010 |
| +zz | 0.035 | 0.041 | 0.132 | −0.002 | 0.000 | 0.000 | 0.080 | 0.017 |
| −zz | −0.040 | −0.045 | −0.147 | 0.002 | 0.000 | 0.000 | 0.086 | 0.016 |
| +yz | 0.002 | −0.008 | −0.003 | 0.038 | 0.000 | 0.000 | 0.022 | 0.011 |
| −yz | −0.003 | 0.007 | 0.000 | −0.036 | 0.000 | 0.000 | 0.022 | 0.011 |
| +xz | 0.000 | 0.000 | −0.001 | −0.001 | 0.034 | 0.002 | 0.021 | 0.012 |
| −xz | 0.000 | 0.000 | −0.001 | −0.001 | −0.034 | −0.002 | 0.021 | 0.012 |
| +xy | 0.000 | −0.002 | 0.000 | 0.000 | 0.002 | 0.103 | 0.062 | 0.010 |
| −xy | 0.000 | −0.002 | 0.000 | 0.000 | −0.002 | −0.103 | 0.062 | 0.010 |

Each column of the stiffness is the difference between two such stresses over 0.012. So C₁₁ = (0.354 − (−0.371))/0.012 = 60.4 GPa. Making the matrix symmetric and giving it the relaxed structure's symmetry changes no entry by more than 0.1 GPa.

| C (GPa) | xx | yy | zz | yz | xz | xy |
| --- | --- | --- | --- | --- | --- | --- |
| xx | 60.4 | 18.7 | 6.2 | 0.4 | 0.0 | 0.0 |
| yy | 18.7 | 55.9 | 7.2 | −1.2 | 0.0 | 0.0 |
| zz | 6.2 | 7.2 | 23.2 | −0.3 | 0.0 | 0.0 |
| yz | 0.4 | −1.2 | −0.3 | 6.1 | 0.0 | 0.0 |
| xz | 0.0 | 0.0 | 0.0 | 0.0 | 5.7 | 0.4 |
| xy | 0.0 | 0.0 | 0.0 | 0.0 | 0.4 | 17.2 |

Its least eigenvalue is 5.7 GPa, so it resists every strain. Its inverse is the compliance S, and one over the sum of S's upper left nine entries is the static bulk modulus under even pressure, 17.6 GPa.

#### Grüneisen parameters

The force constants were calculated again in each of the twelve strained cells. A mode with eigenvector e and angular frequency ω then has γᵢ = −⟨e|∂D/∂εᵢ|e⟩/(2ω²) = −∂ln ω/∂εᵢ, where D is the dynamical matrix, and its volume parameter is the mean of γ along x, y and z. The optical modes at Γ are these. Each tensor is given the relaxed structure's symmetry, since a supercell can have less. Modes within 0.005 THz share their mean. No separate long-range electric term is added to the phonons, so the splitting of longitudinal from transverse optical modes is missing at Γ and rough near it.

| Mode | THz | Mostly | γ xx | γ yy | γ zz | γ volume |
| --- | --- | --- | --- | --- | --- | --- |
| 4 | 0.43 | I 80% | 2.45 | 1.53 | 8.11 | 4.03 |
| 5 | 0.44 | I 80% | 0.55 | 1.89 | 6.29 | 2.91 |
| 6 | 0.46 | I 80% | 0.69 | 1.60 | 6.53 | 2.94 |
| 7 | 0.47 | I 80% | 2.19 | 1.82 | 7.87 | 3.96 |
| 8 | 0.80 | I 73% | −1.20 | −0.55 | 0.49 | −0.42 |
| 9 | 0.83 | I 84% | 2.49 | 0.94 | 9.79 | 4.41 |
| 10 | 0.90 | I 78% | 2.24 | 2.47 | 8.16 | 4.29 |
| 11 | 1.01 | I 82% | 2.27 | 1.00 | 6.48 | 3.25 |
| 12 | 1.09 | I 88% | 0.06 | 3.83 | 0.51 | 1.47 |
| 13 | 1.56 | I 82% | −0.10 | 1.42 | −0.02 | 0.43 |
| 14 | 1.71 | I 88% | 0.36 | 1.25 | 0.32 | 0.64 |
| 15 | 1.75 | I 80% | 0.43 | 0.22 | 0.73 | 0.46 |
| 16 | 1.86 | I 75% | −0.23 | −0.21 | 0.24 | −0.07 |
| 17 | 1.91 | I 74% | 0.51 | 1.27 | 0.57 | 0.78 |
| 18 | 2.03 | I 100% | 1.73 | 3.03 | 0.62 | 1.79 |
| 19 | 2.06 | I 97% | 0.30 | 1.29 | 1.05 | 0.88 |
| 20 | 2.08 | I 100% | 0.94 | 0.94 | 1.05 | 0.98 |
| 21 | 2.08 | I 80% | 0.94 | 0.94 | 1.05 | 0.98 |
| 22 | 2.14 | I 99% | 2.45 | 2.12 | 0.99 | 1.85 |
| 23 | 2.20 | I 85% | 0.48 | 1.62 | 0.67 | 0.93 |
| 24 | 2.23 | I 96% | 0.09 | 2.10 | 1.01 | 1.07 |
| 25 | 2.27 | I 100% | 1.90 | −0.03 | 1.04 | 0.97 |
| 26 | 2.29 | I 83% | −0.57 | 0.48 | 0.51 | 0.14 |
| 27 | 2.39 | I 100% | 0.13 | 2.92 | 1.13 | 1.39 |
| 28 | 2.51 | I 99% | 0.42 | 2.09 | 1.17 | 1.23 |
| 29 | 2.70 | I 68% | 0.03 | −0.22 | 0.44 | 0.08 |
| 30 | 3.35 | I 91% | 0.46 | 0.12 | 0.52 | 0.36 |
| 31 | 3.44 | I 100% | 0.64 | 0.65 | 0.64 | 0.64 |
| 32 | 3.51 | I 100% | 0.82 | 1.59 | 0.36 | 0.92 |
| 33 | 3.58 | I 100% | 0.77 | 1.47 | 0.47 | 0.91 |
| 34 | 3.68 | I 99% | 0.62 | 0.69 | 0.72 | 0.67 |
| 35 | 3.78 | I 98% | 0.99 | 1.27 | 0.44 | 0.90 |
| 36 | 3.97 | Ni 77% | −0.34 | 5.40 | 0.49 | 1.85 |
| 37 | 4.00 | Fe 72% | 0.35 | 3.17 | 0.52 | 1.35 |
| 38 | 4.06 | Fe 73% | 2.39 | 0.94 | 0.64 | 1.32 |
| 39 | 4.07 | I 83% | 0.69 | 0.92 | 0.60 | 0.73 |
| 40 | 4.08 | Fe 80% | 2.36 | 0.49 | 0.55 | 1.13 |
| 41 | 4.09 | Fe 51% | 0.66 | 3.42 | 0.70 | 1.60 |
| 42 | 4.15 | Ni 80% | 4.57 | 0.45 | 0.53 | 1.85 |
| 43 | 4.19 | Ni 79% | 0.06 | 4.72 | 0.60 | 1.79 |
| 44 | 4.30 | Ni 80% | 4.14 | 0.10 | 0.43 | 1.55 |
| 45 | 4.76 | Zn 51% | 0.79 | 1.61 | 0.24 | 0.88 |
| 46 | 5.05 | Zn 61% | 0.73 | 1.08 | 0.42 | 0.74 |
| 47 | 5.10 | Zn 61% | 0.73 | 1.08 | 0.42 | 0.74 |
| 48 | 5.14 | Ni 89% | 1.61 | 0.90 | 0.23 | 0.91 |
| 49 | 5.28 | Ni 79% | 1.35 | 0.98 | 0.12 | 0.82 |
| 50 | 5.48 | Fe 85% | 1.33 | 0.28 | 0.29 | 0.63 |
| 51 | 5.67 | Zn 70% | 0.43 | −0.11 | 0.07 | 0.13 |
| 52 | 5.75 | Fe 78% | 1.34 | 1.14 | 0.06 | 0.85 |
| 53 | 6.48 | Zn 72% | 1.11 | 1.06 | 0.15 | 0.77 |
| 54 | 6.67 | Zn 78% | 1.05 | 0.36 | 0.24 | 0.55 |

Over the whole mesh, with the branches numbered by frequency at each wave vector:

| Branch | Range (THz) | Mean γ | Its standard deviation | Heat capacity at 300 K (k) | Mostly |
| --- | --- | --- | --- | --- | --- |
| 1 | 0.14 to 1.02 | 1.76 | 0.80 | 0.999 | I 75% |
| 2 | 0.17 to 1.30 | 1.37 | 0.53 | 0.998 | I 85% |
| 3 | 0.28 to 1.53 | 1.44 | 0.61 | 0.997 | I 80% |
| 4 | 0.38 to 1.62 | 1.67 | 0.57 | 0.997 | I 83% |
| 5 | 0.41 to 1.67 | 1.55 | 0.66 | 0.997 | I 81% |
| 6 | 0.51 to 1.76 | 1.53 | 0.70 | 0.996 | I 81% |
| 7 | 0.55 to 1.82 | 1.40 | 0.62 | 0.996 | I 82% |
| 8 | 0.65 to 1.89 | 1.30 | 0.64 | 0.995 | I 83% |
| 9 | 0.82 to 2.02 | 1.23 | 0.53 | 0.995 | I 81% |
| 10 | 0.90 to 2.07 | 1.27 | 0.66 | 0.994 | I 81% |
| 11 | 1.01 to 2.16 | 1.26 | 0.56 | 0.994 | I 82% |
| 12 | 1.10 to 2.21 | 1.05 | 0.46 | 0.993 | I 80% |
| 13 | 1.39 to 2.25 | 0.80 | 0.35 | 0.992 | I 82% |
| 14 | 1.50 to 2.28 | 1.03 | 0.33 | 0.992 | I 85% |
| 15 | 1.60 to 2.32 | 1.07 | 0.34 | 0.991 | I 85% |
| 16 | 1.63 to 2.35 | 1.06 | 0.35 | 0.991 | I 85% |
| 17 | 1.67 to 2.40 | 1.07 | 0.38 | 0.990 | I 85% |
| 18 | 1.69 to 2.43 | 1.09 | 0.28 | 0.990 | I 86% |
| 19 | 1.92 to 2.48 | 1.12 | 0.36 | 0.990 | I 87% |
| 20 | 2.05 to 2.53 | 1.03 | 0.26 | 0.989 | I 86% |
| 21 | 2.09 to 2.55 | 1.09 | 0.26 | 0.989 | I 92% |
| 22 | 2.12 to 2.57 | 1.12 | 0.29 | 0.988 | I 91% |
| 23 | 2.17 to 2.66 | 1.08 | 0.26 | 0.988 | I 93% |
| 24 | 2.22 to 2.69 | 1.05 | 0.29 | 0.987 | I 91% |
| 25 | 2.28 to 2.80 | 0.97 | 0.28 | 0.986 | I 92% |
| 26 | 2.31 to 2.87 | 0.78 | 0.21 | 0.985 | I 91% |
| 27 | 2.40 to 2.94 | 0.78 | 0.22 | 0.984 | I 91% |
| 28 | 2.50 to 3.05 | 0.78 | 0.24 | 0.983 | I 91% |
| 29 | 2.71 to 3.33 | 0.60 | 0.20 | 0.981 | I 89% |
| 30 | 3.01 to 3.35 | 0.52 | 0.15 | 0.978 | I 91% |
| 31 | 3.29 to 3.51 | 0.70 | 0.10 | 0.976 | I 99% |
| 32 | 3.31 to 3.52 | 0.81 | 0.10 | 0.976 | I 99% |
| 33 | 3.35 to 3.58 | 0.79 | 0.10 | 0.974 | I 99% |
| 34 | 3.50 to 3.68 | 0.68 | 0.10 | 0.973 | I 99% |
| 35 | 3.58 to 3.92 | 0.67 | 0.11 | 0.971 | I 95% |
| 36 | 3.93 to 4.03 | 1.44 | 0.36 | 0.967 | Fe 43% |
| 37 | 3.97 to 4.07 | 1.39 | 0.38 | 0.966 | I 37% |
| 38 | 4.00 to 4.10 | 1.36 | 0.35 | 0.966 | I 41% |
| 39 | 4.02 to 4.16 | 1.56 | 0.30 | 0.965 | Ni 35% |
| 40 | 4.07 to 4.19 | 1.50 | 0.40 | 0.964 | Ni 46% |
| 41 | 4.11 to 4.47 | 1.34 | 0.26 | 0.962 | Fe 47% |
| 42 | 4.15 to 4.56 | 1.38 | 0.20 | 0.961 | Ni 53% |
| 43 | 4.16 to 4.67 | 1.25 | 0.26 | 0.959 | Ni 49% |
| 44 | 4.20 to 4.74 | 1.15 | 0.31 | 0.958 | Ni 42% |
| 45 | 4.54 to 4.86 | 0.89 | 0.15 | 0.954 | Zn 36% |
| 46 | 4.63 to 5.09 | 0.98 | 0.13 | 0.951 | Ni 64% |
| 47 | 4.70 to 5.12 | 0.89 | 0.08 | 0.949 | Ni 53% |
| 48 | 4.85 to 5.40 | 0.80 | 0.11 | 0.947 | Fe 45% |
| 49 | 5.00 to 5.42 | 0.70 | 0.07 | 0.944 | Fe 58% |
| 50 | 5.17 to 5.56 | 0.62 | 0.13 | 0.940 | Zn 47% |
| 51 | 5.27 to 5.72 | 0.61 | 0.13 | 0.937 | Zn 52% |
| 52 | 5.67 to 5.99 | 0.51 | 0.18 | 0.931 | Zn 69% |
| 53 | 5.81 to 6.46 | 0.68 | 0.14 | 0.926 | Zn 69% |
| 54 | 6.41 to 6.88 | 0.62 | 0.07 | 0.913 | Zn 73% |

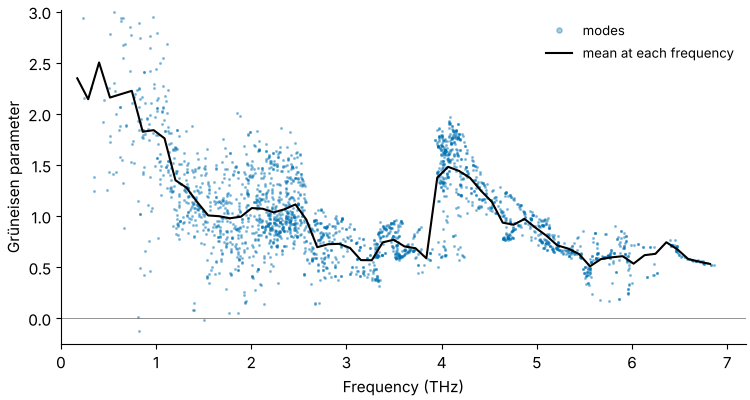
The volume Grüneisen parameters of 2,500 modes of S194 picked at random from the mesh, of which 14 lie outside the plot. A positive one softens as the crystal swells. Modes with a negative one hold 0.1% of the heat capacity at 300 K.

#### Expansion to first order

Warming at a fixed cell builds up a thermal pressure, positive in compression, whose slope with temperature is Σ c·γᵢ/V over the modes, where c is a mode's heat capacity. Letting the cell yield turns that into α = S·Σ c·γ/V. At 300 K, Cv = 2.9254 k per atom and V = 31.824 Å³ per atom, so Cv/V = 1.2692 MPa/K.

| Direction | γ, weighted by heat capacity | Thermal pressure's slope (MPa/K) | α (10⁻⁶/K) |
| --- | --- | --- | --- |
| xx | 1.164 | 1.478 | 15.19 |
| yy | 1.214 | 1.541 | 18.26 |
| zz | 0.809 | 1.027 | 34.54 |
| yz | 0.028 | 0.035 | 9.90 |
| xz | 0.000 | 0.000 | −0.01 |
| xy | 0.000 | 0.000 | 0.00 |

The first three add up to a volume coefficient of 68.0×10⁻⁶/K, and the shears are engineering strains. The tensor's principal values are 15.2, 16.9, 35.9×10⁻⁶/K. Zero-point motion alone swells the static cell by 0.42% in volume. The heat capacity at constant pressure adds T·V·α·C·α, which is 0.0598 k per atom at 300 K.

| T (K) | γ = αBV/Cv | α along a (10⁻⁶/K) | along b | along c | α volume | Volume over the static one (%) | Cp (J/(K mol of atoms)) |
| --- | --- | --- | --- | --- | --- | --- | --- |
| 30 | 1.335 | 3.24 | 4.76 | 20.66 | 28.79 | 0.460 | 7.271 |
| 40 | 1.192 | 5.33 | 7.31 | 24.39 | 37.18 | 0.493 | 10.517 |
| 50 | 1.115 | 7.17 | 9.50 | 26.91 | 43.74 | 0.534 | 13.238 |
| 75 | 1.025 | 10.42 | 13.21 | 30.41 | 54.21 | 0.658 | 17.878 |
| 100 | 0.988 | 12.25 | 15.20 | 32.06 | 59.67 | 0.801 | 20.449 |
| 125 | 0.970 | 13.30 | 16.32 | 32.93 | 62.72 | 0.954 | 21.940 |
| 150 | 0.960 | 13.95 | 16.99 | 33.44 | 64.55 | 1.114 | 22.865 |
| 200 | 0.949 | 14.65 | 17.71 | 33.97 | 66.50 | 1.442 | 23.908 |
| 250 | 0.944 | 15.00 | 18.06 | 34.23 | 67.46 | 1.777 | 24.468 |
| 300 | 0.941 | 15.19 | 18.26 | 34.38 | 67.99 | 2.116 | 24.820 |
| 350 | 0.939 | 15.31 | 18.38 | 34.46 | 68.32 | 2.457 | 25.070 |
| 400 | 0.938 | 15.39 | 18.46 | 34.52 | 68.54 | 2.799 | 25.265 |
| 450 | 0.938 | 15.45 | 18.51 | 34.56 | 68.68 | 3.142 | 25.426 |
| 500 | 0.937 | 15.48 | 18.55 | 34.59 | 68.79 | 3.486 | 25.566 |
| 600 | 0.936 | 15.54 | 18.60 | 34.62 | 68.93 | 4.174 | 25.809 |
| 700 | 0.936 | 15.57 | 18.63 | 34.65 | 69.02 | 4.864 | 26.024 |

Under 30 K the mesh is too coarse for the few modes that count. By 800 K the strain from warming has passed 1.7% in the mean or 3% in one direction, and a theory of first order gives no value.

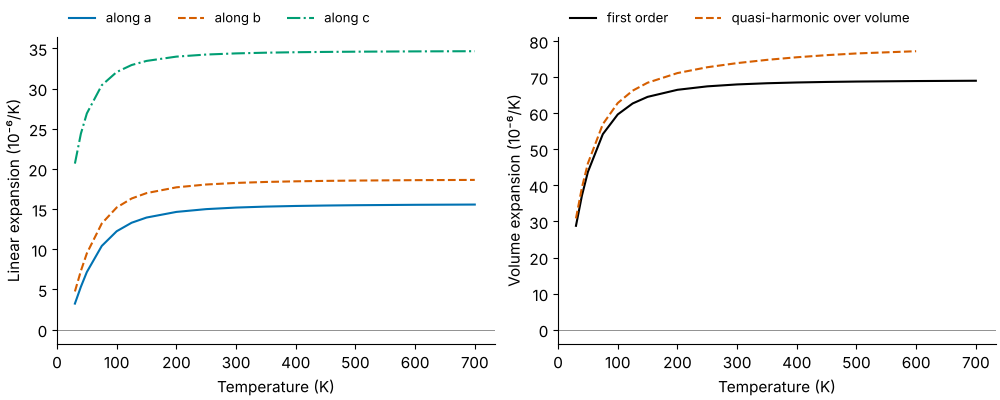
The coefficients of thermal expansion of S194, along the conventional cell's axes to first order (left) and of its volume (right). The first-order curves end before the strain from warming passes 1.7% in the mean or 3% in one direction. The quasi-harmonic curve ends where its least free energy leaves the volumes in the fit, or at 1,000 K.

#### The quasi-harmonic approximation over volume

At each of these volumes the cell's shape and the atoms were relaxed in the static potential, and the phonons were calculated again. Energies are in meV per atom, the static one being measured from the static minimum.

| Change (%) | Volume (Å³/atom) | Static energy | Static pressure (GPa) | Lowest mode (THz) | Mean (THz) | Phonons' free energy at 0 K | 300 K | 600 K | 900 K | In the fit |
| --- | --- | --- | --- | --- | --- | --- | --- | --- | --- | --- |
| −3.5 | 30.710 | 2.44 | 0.747 | 0.17 | 3.216 | 19.95 | −60.51 | −230.09 | −439.92 | yes |
| −2.0 | 31.187 | 0.75 | 0.393 | 0.16 | 3.172 | 19.68 | −61.78 | −232.59 | −443.65 | yes |
| −1.0 | 31.505 | 0.18 | 0.186 | 0.15 | 3.145 | 19.51 | −62.58 | −234.18 | −446.02 | yes |
| 0.0 | 31.824 | 0.00 | 0.000 | 0.14 | 3.121 | 19.36 | −63.33 | −235.65 | −448.22 | yes |
| 1.0 | 32.142 | 0.17 | −0.166 | 0.13 | 3.098 | 19.22 | −64.06 | −237.09 | −450.39 | yes |
| 2.0 | 32.460 | 0.64 | −0.311 | 0.13 | 3.076 | 19.08 | −64.76 | −238.48 | −452.47 | yes |
| 3.5 | 32.937 | 1.85 | −0.493 | 0.11 | 3.048 | 18.91 | −65.77 | −240.47 | −455.44 | yes |
| 5.0 | 33.415 | 3.53 | −0.624 | 0.08 | 3.025 | 18.77 | −66.69 | −242.28 | −458.14 | yes |
| 7.0 | 34.051 | 2.34 | −0.109 | 0.08 | 3.102 | 19.25 | −64.82 | −238.62 | −452.68 | no |
| 9.5 | 34.847 | 3.45 | −0.333 | 0.07 | 3.069 | 19.04 | −65.96 | −240.85 | −456.01 | no |

Modes that are imaginary or under 0.1 THz are left out of the sums, and take their entropy with them. So the fit uses the longest run of volumes round the static one in which a real lowest mode keeps a third of its frequency, the share that is left out changes by under 0.05%, the cell relaxed, and the results lie on smooth curves.

The static energy is fitted by a third-order Birch–Murnaghan curve, which gives the calculated pressures within 0.02 GPa, and the phonons' free energy by a parabola, which misses it at 300 K by at most 0.014 meV per atom. Their sum F is least at the equilibrium volume. There B = V·∂²F/∂V², α = (∂s/∂V)/B with s the entropy, and Cp = Cv + T·V·B·α².

| T (K) | Volume (Å³/atom) | B (GPa) | α volume (10⁻⁶/K) | The same to first order | Cp (J/(K mol of atoms)) |
| --- | --- | --- | --- | --- | --- |
| 0 | 31.9567 | 17.2 | 0.0 | 0.0 | 0.000 |
| 50 | 31.9946 | 16.9 | 46.1 | 43.7 | 13.292 |
| 75 | 32.0365 | 16.7 | 57.0 | 54.2 | 17.930 |
| 100 | 32.0846 | 16.5 | 62.8 | 59.7 | 20.493 |
| 125 | 32.1366 | 16.3 | 66.3 | 62.7 | 21.976 |
| 150 | 32.1907 | 16.1 | 68.5 | 64.5 | 22.895 |
| 200 | 32.3037 | 15.7 | 71.1 | 66.5 | 23.926 |
| 250 | 32.4200 | 15.3 | 72.8 | 67.5 | 24.476 |
| 300 | 32.5390 | 14.9 | 73.9 | 68.0 | 24.818 |
| 350 | 32.6607 | 14.5 | 74.8 | 68.3 | 25.058 |
| 400 | 32.7838 | 14.2 | 75.5 | 68.5 | 25.240 |
| 450 | 32.9082 | 13.8 | 76.1 | 68.7 | 25.386 |
| 500 | 33.0340 | 13.5 | 76.6 | 68.8 | 25.510 |
| 600 | 33.2890 | 12.8 | 77.2 | 68.9 | 25.710 |

By 700 K the least free energy has left the volumes in the fit, and no value is given.

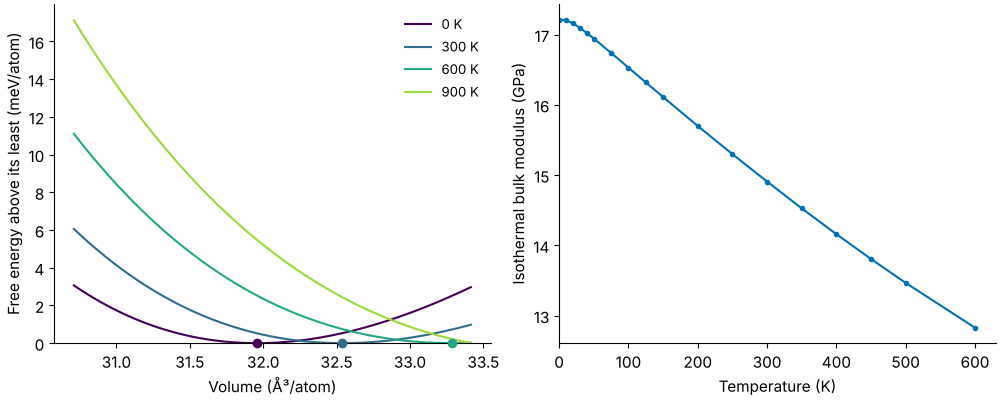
The fitted quasi-harmonic free energy of S194 against volume, each curve measured from its own lowest value, with a dot on each minimum that lies inside the range (left). The bulk modulus is the curvature at the minimum (right).

#### Error bars

The first-order calculation was repeated with a supercell of 108 atoms, a mesh of 14×8×2 and strains of ±1.0%. Its lowest mode is 0.24 THz. At 300 K the two runs give the following.

| Run | α along a (10⁻⁶/K) | along b | along c | α volume | γ = αBV/Cv | Static B (GPa) | Cp (J/(K mol of atoms)) | Entropy (J/(K mol of atoms)) |
| --- | --- | --- | --- | --- | --- | --- | --- | --- |
| Main | 15.19 | 18.26 | 34.38 | 67.99 | 0.94 | 17.57 | 24.82 | 45.94 |
| Repeated | 14.79 | 18.51 | 36.15 | 69.63 | 0.96 | 17.59 | 24.84 | 45.95 |

The fit over volume was repeated without an outer volume.

| Fit | B (GPa) | α volume (10⁻⁶/K) |
| --- | --- | --- |
| All volumes | 14.91 | 73.91 |
| Without the smallest | 14.77 | 74.63 |
| Without the largest | 15.18 | 72.74 |

| Value | Source | Arithmetic | Change |
| --- | --- | --- | --- |
| Volume expansion, first order (10⁻⁶/K) | supercell, mesh and strain | 69.63 − 67.99 | 1.64 |
| Volume expansion, first order (10⁻⁶/K) | the two theories | 73.91 − 67.99 | 5.92 |
| Volume expansion, quasi-harmonic over volume (10⁻⁶/K) | the two theories | 67.99 − 73.91 | −5.92 |
| Volume expansion, quasi-harmonic over volume (10⁻⁶/K) | the fit's range | 72.74 − 73.91 | −1.17 |
| Grüneisen parameter, αBV/Cv | supercell, mesh and strain | 0.96 − 0.94 | 0.02 |
| Grüneisen parameter, αBV/Cv | the two theories | 5.92 × 0.0138, which is BV/Cv in 10⁶ K | 0.08 |
| Cp (J/(K mol of atoms)) | supercell, mesh and strain | 24.84 − 24.82 | 0.02 |
| Cp (J/(K mol of atoms)) | the expansion's bar | 2 × 6.14/67.99 × 0.50, which is Cp − Cv | 0.09 |
| Vibrational entropy (J/(K mol of atoms)) | supercell, mesh and strain | 45.95 − 45.94 | 0.01 |
| Static bulk modulus (GPa) | supercell, mesh and strain | 17.59 − 17.57 | 0.02 |
| Bulk modulus, quasi-harmonic over volume (GPa) | the fit's range | 15.18 − 14.91 | 0.27 |

A value's bar is the root of the sum of the squares of its changes, and at least one in the last place that is printed.

### The polymorph's values

| At 300 K | Value | Error bar | The bar covers |
| --- | --- | --- | --- |
| Volume expansion, first order (10⁻⁶/K) | 68.0 | ±6.1 | supercell, mesh and strain; the two theories |
| Volume expansion, quasi-harmonic over volume (10⁻⁶/K) | 73.9 | ±6.0 | the two theories; the fit's range |
| Grüneisen parameter, αBV/Cv | 0.94 | ±0.08 | supercell, mesh and strain; the two theories |
| Cp (J/(K mol of atoms)) | 24.82 | ±0.09 | supercell, mesh and strain; the expansion's bar |
| Vibrational entropy (J/(K mol of atoms)) | 45.94 | ±0.01 | supercell, mesh and strain |
| Static bulk modulus (GPa) | 17.6 | ±0.1 | supercell, mesh and strain |
| Bulk modulus, quasi-harmonic over volume (GPa) | 14.9 | ±0.3 | the fit's range |
| Cp (J/(g K)) | 0.237 | ±0.001 | supercell, mesh and strain; the expansion's bar |
| Debye temperature of the hot limit, from the mean square frequency (K) | 214 | not calculated | nothing |

The linear expansion of S194 at 300 K, to first order and in 10⁻⁶/K, is:

| Run | Along a | Along b | Along c | Least principal value | Middle | Greatest |
| --- | --- | --- | --- | --- | --- | --- |
| Main | 15.2 | 18.3 | 34.4 | 15.2 | 16.9 | 35.9 |
| Repeated with other settings | 14.8 | 18.5 | 36.1 | 14.8 | 17.0 | 37.8 |

As a test, six supercells were drawn from the harmonic phonons' own distribution of displacements, with zero-point motion. This is the rms force that the harmonic constants miss in them, as a share of the whole, at the first of 100, 300 and 600 K where it passes 40%. A large share need not shift an element's mean frequency much.

| T (K) | All atoms of S194 | Fe | Ni | Zn | I |
| --- | --- | --- | --- | --- | --- |
| 300 | 33% | 41% | 34% | 31% | 31% |
| 600 | 46% | 50% | 53% | 42% | 44% |

No bar covers anharmonicity beyond the quasi-harmonic level or the functional's error. The potential has no spins, so magnetic order, its heat capacity and its coupling to the lattice are left out. In S194 46% of the rms force at 600 K isn't harmonic, so its values at that temperature and above are rough. For Fe in S194 41% of the rms force isn't harmonic at 300 K, so that element's motion is rough from there. No separate long-range electric term is added to the phonons, so the splitting of longitudinal from transverse optical modes is missing at Γ and rough near it. Values above room temperature assume that the phase survives.

## Thermal conductivity of the lattice of polymorph S194

The phonons here are calculated in the learned interatomic potential that was used for the structure search.

Phonons carry heat in two ways. Each mode travels as a particle until it is scattered, which gives κ = Σ c·v·v·τ/V from its heat capacity c, group velocity v and lifetime τ. Where branches lie closer together than their widths, heat also passes between them like a wave. That second part, the coherence, comes from the terms of the Green–Kubo formula that join two different branches at one wave vector, each weighted by a Lorentzian of their difference in frequency with the sum of their widths. It is negligible in simple crystals, but its share grows with temperature, and it can dominate in large or soft cells. Both need the modes' widths, and so the cubic part of the energy.

### Polymorph S194

The structure (18 atoms in the primitive cell) is at rest in the potential, and its harmonic constants come from a supercell of 216 atoms.

#### How anharmonic it is

Six supercells were drawn at each temperature from the harmonic phonons' own distribution of displacements, with zero-point motion and without modes under 0.3 THz. The measure is the rms of the force that the harmonic constants miss, over the rms of the whole force. Perturbation theory is taken here to be rough where that passes 0.4.

| T (K) | All atoms | Fe | Ni | Zn | I |
| --- | --- | --- | --- | --- | --- |
| 100 | 0.202 | 0.224 | 0.220 | 0.200 | 0.195 |
| 300 | 0.325 | 0.410 | 0.344 | 0.307 | 0.309 |
| 600 | 0.459 | 0.501 | 0.526 | 0.420 | 0.441 |

#### Third-order force constants

Each atom of the primitive cell was moved by ±0.03 Å along each axis, together with each atom within 6.71 Å of it, in a supercell of 144 atoms. That took 23,688 supercells. From the force F on a third atom, Φ = −[F(+,+) − F(+,−) − F(−,+) + F(−,−)]/(4h²), where h is the step. The constants were kept for the 11,820 ordered sets of three atoms, the first in the primitive cell, that all lie within that range of one another. They should not depend on the order of the three, and averaging over the orders changed them by 0.66%. They should also sum to zero over any one atom, since moving the whole crystal costs nothing. The cut-off breaks that rule slightly, and restoring it changed them by 0.82%.

#### Widths

A mode decays into two others, or merges with one, at a rate given by the golden rule, and its width is that rate over 2π. The sum runs over a mesh of 405 wave vectors, of which 112 are distinct, with tetrahedra for the conservation of energy. Natural isotopes add a width that doesn't depend on temperature. Widths here are full widths in THz, and a lifetime is τ = 1/(2π × width). These are the optical modes at Γ. The rule fails for a mode that is wider than its frequency, and overstates the isotopes' width in a flat branch. No separate long-range electric term is added to the phonons, so the splitting of longitudinal from transverse optical modes is missing at Γ and rough near it.

| Mode | THz | Width at 100 K | 300 K | 600 K | From isotopes | Lifetime at 300 K (ps) |
| --- | --- | --- | --- | --- | --- | --- |
| 4 | 0.43 | 0.0029 | 0.0090 | 0.0180 | 0.0000 | 17.7 |
| 5 | 0.44 | 0.0036 | 0.0110 | 0.0220 | 0.0000 | 14.5 |
| 6 | 0.46 | 0.0032 | 0.0099 | 0.0198 | 0.0000 | 16.1 |
| 7 | 0.47 | 0.0031 | 0.0096 | 0.0193 | 0.0000 | 16.6 |
| 8 | 0.80 | 0.0040 | 0.0146 | 0.0298 | 0.0000 | 10.9 |
| 9 | 0.83 | 0.0061 | 0.0190 | 0.0381 | 0.0000 | 8.37 |
| 10 | 0.90 | 0.0055 | 0.0172 | 0.0346 | 0.0000 | 9.20 |
| 11 | 1.01 | 0.0050 | 0.0155 | 0.0311 | 0.0000 | 10.3 |
| 12 | 1.09 | 0.0092 | 0.0298 | 0.0602 | 0.0000 | 5.33 |
| 13 | 1.56 | 0.0056 | 0.0209 | 0.0428 | 0.0001 | 7.57 |
| 14 | 1.71 | 0.0123 | 0.0410 | 0.0828 | 0.0001 | 3.88 |
| 15 | 1.75 | 0.0082 | 0.0290 | 0.0590 | 0.0001 | 5.48 |
| 16 | 1.86 | 0.0061 | 0.0207 | 0.0419 | 0.0000 | 7.69 |
| 17 | 1.91 | 0.0177 | 0.0610 | 0.1237 | 0.0001 | 2.61 |
| 18 | 2.03 | 0.0169 | 0.0574 | 0.1163 | 0.0000 | 2.77 |
| 19 | 2.06 | 0.0151 | 0.0517 | 0.1049 | 0.0000 | 3.07 |
| 20 | 2.08 | 0.0147 | 0.0494 | 0.0999 | 0.0000 | 3.22 |
| 21 | 2.08 | 0.0230 | 0.0821 | 0.1674 | 0.0002 | 1.93 |
| 22 | 2.14 | 0.0129 | 0.0430 | 0.0869 | 0.0000 | 3.70 |
| 23 | 2.20 | 0.0063 | 0.0203 | 0.0409 | 0.0001 | 7.81 |
| 24 | 2.23 | 0.0088 | 0.0289 | 0.0582 | 0.0000 | 5.51 |
| 25 | 2.27 | 0.0094 | 0.0308 | 0.0622 | 0.0000 | 5.16 |
| 26 | 2.29 | 0.0032 | 0.0103 | 0.0206 | 0.0000 | 15.5 |
| 27 | 2.39 | 0.0093 | 0.0308 | 0.0621 | 0.0000 | 5.17 |
| 28 | 2.51 | 0.0164 | 0.0539 | 0.1088 | 0.0000 | 2.95 |
| 29 | 2.70 | 0.0226 | 0.0789 | 0.1603 | 0.0001 | 2.02 |
| 30 | 3.35 | 0.0060 | 0.0178 | 0.0355 | 0.0000 | 8.95 |
| 31 | 3.44 | 0.0121 | 0.0352 | 0.0702 | 0.0000 | 4.52 |
| 32 | 3.51 | 0.0316 | 0.0933 | 0.1863 | 0.0000 | 1.71 |
| 33 | 3.58 | 0.0227 | 0.0654 | 0.1302 | 0.0000 | 2.43 |
| 34 | 3.68 | 0.0106 | 0.0305 | 0.0607 | 0.0000 | 5.22 |
| 35 | 3.78 | 0.0362 | 0.1078 | 0.2155 | 0.0000 | 1.48 |
| 36 | 3.97 | 0.0421 | 0.1246 | 0.2489 | 0.0327 | 1.01 |
| 37 | 4.00 | 0.0431 | 0.1309 | 0.2622 | 0.0067 | 1.16 |
| 38 | 4.06 | 0.0558 | 0.1644 | 0.3282 | 0.0017 | 0.959 |
| 39 | 4.07 | 0.0321 | 0.0969 | 0.1941 | 0.0007 | 1.63 |
| 40 | 4.08 | 0.0481 | 0.1483 | 0.2975 | 0.0030 | 1.05 |
| 41 | 4.09 | 0.0399 | 0.1179 | 0.2355 | 0.0017 | 1.33 |
| 42 | 4.15 | 0.0297 | 0.0904 | 0.1810 | 0.0141 | 1.52 |
| 43 | 4.19 | 0.0193 | 0.0582 | 0.1164 | 0.0086 | 2.38 |
| 44 | 4.30 | 0.0202 | 0.0611 | 0.1223 | 0.0066 | 2.35 |
| 45 | 4.76 | 0.0699 | 0.2394 | 0.4856 | 0.0082 | 0.643 |
| 46 | 5.05 | 0.0348 | 0.1088 | 0.2188 | 0.0112 | 1.33 |
| 47 | 5.10 | 0.0401 | 0.1270 | 0.2555 | 0.0307 | 1.01 |
| 48 | 5.14 | 0.0776 | 0.2164 | 0.4296 | 0.0057 | 0.717 |
| 49 | 5.28 | 0.0701 | 0.1956 | 0.3883 | 0.0003 | 0.812 |
| 50 | 5.48 | 0.0987 | 0.2712 | 0.5376 | 0.0008 | 0.585 |
| 51 | 5.67 | 0.0245 | 0.0686 | 0.1362 | 0.0039 | 2.20 |
| 52 | 5.75 | 0.1071 | 0.2911 | 0.5762 | 0.0000 | 0.547 |
| 53 | 6.48 | 0.0446 | 0.1194 | 0.2360 | 0.0213 | 1.13 |
| 54 | 6.67 | 0.1488 | 0.3937 | 0.7769 | 0.0207 | 0.384 |

Over the whole mesh at 300 K, with the branches numbered by frequency and the means weighted by heat capacity:

| Branch | Mean THz | Heat capacity (kJ/(m³ K)) | Mean speed (km/s) | Mean width (THz) | Particle conductivity (mW/(m K)) |
| --- | --- | --- | --- | --- | --- |
| 1 | 0.75 | 24.0 | 0.639 | 0.0132 | 93.9 |
| 2 | 0.97 | 24.0 | 0.808 | 0.0173 | 105.6 |
| 3 | 1.08 | 24.0 | 0.912 | 0.0176 | 82.0 |
| 4 | 1.17 | 24.0 | 0.930 | 0.0188 | 120.2 |
| 5 | 1.23 | 24.0 | 0.969 | 0.0203 | 92.3 |
| 6 | 1.30 | 24.0 | 0.976 | 0.0247 | 75.4 |
| 7 | 1.38 | 24.0 | 1.005 | 0.0257 | 80.0 |
| 8 | 1.46 | 24.0 | 1.136 | 0.0237 | 104.3 |
| 9 | 1.55 | 24.0 | 1.044 | 0.0273 | 90.7 |
| 10 | 1.62 | 24.0 | 1.099 | 0.0258 | 95.0 |
| 11 | 1.68 | 24.0 | 0.939 | 0.0265 | 68.3 |
| 12 | 1.76 | 23.9 | 1.006 | 0.0254 | 79.0 |
| 13 | 1.87 | 23.9 | 0.859 | 0.0249 | 52.7 |
| 14 | 1.94 | 23.9 | 0.899 | 0.0357 | 44.1 |
| 15 | 1.99 | 23.9 | 0.811 | 0.0351 | 34.9 |
| 16 | 2.05 | 23.9 | 0.725 | 0.0405 | 31.2 |
| 17 | 2.11 | 23.9 | 0.656 | 0.0394 | 22.8 |
| 18 | 2.16 | 23.9 | 0.698 | 0.0420 | 23.1 |
| 19 | 2.21 | 23.9 | 0.604 | 0.0445 | 18.8 |
| 20 | 2.27 | 23.8 | 0.560 | 0.0427 | 14.3 |
| 21 | 2.32 | 23.8 | 0.474 | 0.0461 | 8.6 |
| 22 | 2.37 | 23.8 | 0.484 | 0.0468 | 8.9 |
| 23 | 2.42 | 23.8 | 0.506 | 0.0455 | 9.1 |
| 24 | 2.47 | 23.8 | 0.484 | 0.0460 | 9.1 |
| 25 | 2.54 | 23.8 | 0.599 | 0.0425 | 16.6 |
| 26 | 2.65 | 23.7 | 0.615 | 0.0491 | 14.2 |
| 27 | 2.73 | 23.7 | 0.739 | 0.0524 | 23.6 |
| 28 | 2.82 | 23.7 | 0.758 | 0.0499 | 24.6 |
| 29 | 3.02 | 23.6 | 0.697 | 0.0384 | 28.9 |
| 30 | 3.20 | 23.6 | 0.516 | 0.0237 | 16.5 |
| 31 | 3.35 | 23.5 | 0.233 | 0.0614 | 1.3 |
| 32 | 3.38 | 23.5 | 0.255 | 0.0727 | 1.3 |
| 33 | 3.49 | 23.5 | 0.225 | 0.0602 | 1.3 |
| 34 | 3.57 | 23.5 | 0.160 | 0.0481 | 0.9 |
| 35 | 3.72 | 23.4 | 0.301 | 0.0930 | 1.5 |
| 36 | 3.98 | 23.3 | 0.167 | 0.1303 | 0.3 |
| 37 | 4.01 | 23.3 | 0.139 | 0.1273 | 0.3 |
| 38 | 4.04 | 23.3 | 0.168 | 0.1243 | 0.4 |
| 39 | 4.07 | 23.3 | 0.158 | 0.1295 | 0.4 |
| 40 | 4.13 | 23.2 | 0.269 | 0.1206 | 1.1 |
| 41 | 4.25 | 23.2 | 0.574 | 0.1338 | 4.6 |
| 42 | 4.30 | 23.2 | 0.638 | 0.1067 | 6.5 |
| 43 | 4.42 | 23.1 | 0.762 | 0.1212 | 7.8 |
| 44 | 4.47 | 23.1 | 0.827 | 0.1412 | 9.7 |
| 45 | 4.70 | 23.0 | 0.458 | 0.3136 | 3.1 |
| 46 | 4.87 | 22.9 | 0.686 | 0.1900 | 3.8 |
| 47 | 4.96 | 22.9 | 0.698 | 0.2119 | 3.5 |
| 48 | 5.08 | 22.8 | 0.728 | 0.2237 | 3.3 |
| 49 | 5.21 | 22.8 | 0.664 | 0.2457 | 2.9 |
| 50 | 5.41 | 22.7 | 0.529 | 0.1518 | 3.2 |
| 51 | 5.55 | 22.6 | 0.535 | 0.1520 | 4.1 |
| 52 | 5.83 | 22.4 | 0.367 | 0.1293 | 2.6 |
| 53 | 6.04 | 22.3 | 0.466 | 0.1643 | 3.4 |
| 54 | 6.57 | 22.0 | 0.353 | 0.4948 | 0.6 |

The heat capacity comes to 1.27 MJ/(m³ K), and the last column to 1.56 W/(m K). The mean mode moves at 0.62 km/s and has a width of 0.087 THz, against a mean spacing between branches of 6.88/54 = 0.13 THz. Weighted by the particle conductivity, the median speed is 1.35 km/s, the median lifetime 8.2 ps and the median mean free path 11 nm.

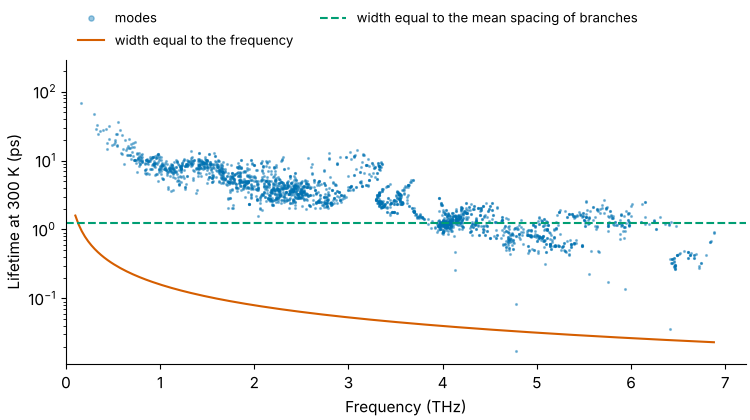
The lifetimes at 300 K of 2,500 modes of S194, picked at random from the mesh's distinct wave vectors. Modes below the dashed line overlap their neighbours, as do some above it where branches crowd. Below the solid line a mode would hardly oscillate, and 1 of those drawn lies there.

#### The conductivity

Conductivities are in W/(m K). x, y and z are the Cartesian axes in which the conventional cell's unit vectors are a = (−1.000, 0.000, 0.000), b = (0.000, 1.000, 0.000), c = (0.000, 0.016, −1.000).

| T (K) | xx | yy | zz | yz | xz | xy | Mean as particles | Mean between branches | Mean in total | Width ÷ frequency, capped at 100%, mean by heat capacity |
| --- | --- | --- | --- | --- | --- | --- | --- | --- | --- | --- |
| 50 | 18.770 | 12.874 | 1.466 | −0.061 | 0.002 | 0.001 | 10.987 | 0.049 | 11.037 | 0.3% |
| 100 | 8.513 | 5.769 | 0.651 | −0.026 | 0.001 | 0.000 | 4.874 | 0.104 | 4.977 | 0.7% |
| 150 | 5.603 | 3.832 | 0.431 | −0.017 | 0.001 | 0.000 | 3.161 | 0.127 | 3.289 | 1.1% |
| 200 | 4.216 | 2.919 | 0.329 | −0.013 | 0.001 | 0.000 | 2.349 | 0.139 | 2.488 | 1.5% |
| 300 | 2.857 | 2.028 | 0.233 | −0.010 | 0.000 | 0.000 | 1.556 | 0.150 | 1.706 | 2.2% |
| 400 | 2.184 | 1.585 | 0.188 | −0.008 | 0.000 | 0.000 | 1.165 | 0.154 | 1.319 | 3.0% |
| 500 | 1.780 | 1.316 | 0.163 | −0.008 | 0.000 | 0.000 | 0.931 | 0.155 | 1.086 | 3.7% |
| 600 | 1.511 | 1.135 | 0.147 | −0.007 | 0.000 | 0.000 | 0.776 | 0.155 | 0.931 | 4.5% |
| 750 | 1.241 | 0.952 | 0.133 | −0.007 | 0.000 | 0.000 | 0.621 | 0.154 | 0.775 | 5.6% |
| 900 | 1.061 | 0.827 | 0.124 | −0.007 | 0.000 | 0.000 | 0.517 | 0.154 | 0.671 | 6.7% |

At 300 K the principal values are 0.233, 2.03 and 2.86, and the terms between branches give 9% of the mean. From 300 to 600 K the mean goes as T to the power −0.87, where particles with a classical heat capacity would give −1. The value at 50 K hangs on few modes, and is the least sure.

With the heat capacity C, the mean conductivity gives the diffusivity κ/C, which sets how fast a change of temperature spreads, and the effusivity √(κC), which sets how much heat a surface takes up.

| T (K) | κ (W/(m K)) | C (MJ/(m³ K)) | Diffusivity (mm²/s) | Effusivity (W √s/(m² K)) |
| --- | --- | --- | --- | --- |
| 100 | 4.98 | 1.06 | 4.69 | 2300 |
| 300 | 1.71 | 1.27 | 1.34 | 1470 |
| 600 | 0.931 | 1.29 | 0.720 | 1100 |

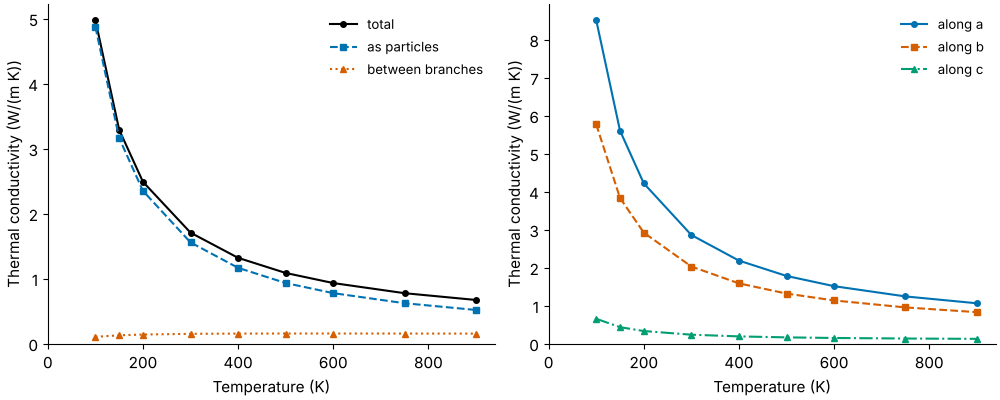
The lattice's thermal conductivity of S194, from the first run (on a mesh, with Lorentzian lines), as the mean over directions with its two parts (left), and in total along the conventional cell's axes (right).

#### Which phonons carry it

| Frequency (THz) | Particle conductivity at 300 K (mW/(m K)) |
| --- | --- |
| 0.00 to 0.34 | 49.0 |
| 0.34 to 0.69 | 227.7 |
| 0.69 to 1.03 | 205.1 |
| 1.03 to 1.38 | 251.7 |
| 1.38 to 1.72 | 312.6 |
| 1.72 to 2.06 | 195.3 |
| 2.06 to 2.41 | 108.9 |
| 2.41 to 2.75 | 56.6 |
| 2.75 to 3.10 | 62.2 |
| 3.10 to 3.44 | 21.9 |
| 3.44 to 3.78 | 3.3 |
| 3.78 to 4.13 | 2.2 |
| 4.13 to 4.47 | 19.1 |
| 4.47 to 4.82 | 14.9 |
| 4.82 to 5.16 | 8.9 |
| 5.16 to 5.50 | 8.6 |
| 5.50 to 5.85 | 3.3 |
| 5.85 to 6.19 | 3.4 |
| 6.19 to 6.54 | 1.2 |
| 6.54 to 6.88 | 0.5 |

| Mean free path up to (nm) | Share of the particle conductivity |
| --- | --- |
| 0.48 | 0.4% |
| 0.96 | 2.1% |
| 1.9 | 5.5% |
| 3.9 | 13.6% |
| 7.7 | 33.6% |
| 15 | 67.5% |
| 31 | 86.2% |
| 62 | 94.9% |

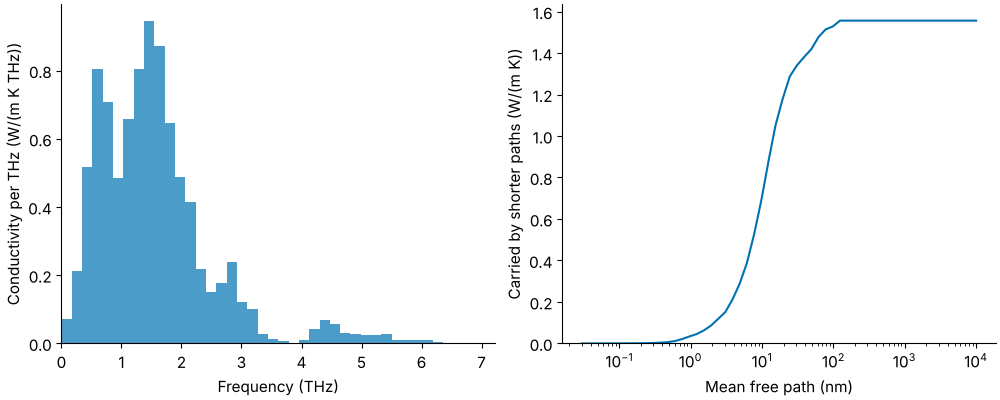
Which phonons of S194 carry the particle part of the conductivity at 300 K, by frequency (left) and accumulated over mean free path (right). Half of it comes from under 1.4 THz, and half from paths shorter than 11 nm.

Walls a distance L apart add a rate of about v/L to each mode. This is the mean conductivity with them, taking the terms between branches as unchanged, beside that of an isotopically pure crystal.

| T (K) | Large crystal | L = 10 nm | L = 30 nm | L = 100 nm | L = 1,000 nm | No isotopes |
| --- | --- | --- | --- | --- | --- | --- |
| 100 | 4.98 | 1.30 | 2.30 | 3.49 | 4.72 | 5.02 |
| 300 | 1.71 | 0.903 | 1.24 | 1.50 | 1.68 | 1.71 |
| 600 | 0.931 | 0.643 | 0.785 | 0.874 | 0.924 | 0.933 |

#### Convergence

At 300 K, as means over directions in W/(m K):

| Run | Wave vectors | Range of the constants (Å) | As particles | Between branches | Total |
| --- | --- | --- | --- | --- | --- |
| Main | 405 | 6.71 | 1.556 | 0.150 | 1.706 |
| Coarser mesh | 168 | 6.71 | 1.474 | 0.165 | 1.639 |
| Coarser mesh and shorter range | 168 | 5.50 | 1.407 | 0.166 | 1.573 |

The runs' differences give an error bar on the mean at 300 K. Where the finer mesh gives more, what a mesh misses is taken to go as its spacing.

| Source | Arithmetic | Change (W/(m K)) |
| --- | --- | --- |
| Mesh, carried on to an endless one | (1.706 − 1.639)/(∛(405/168) − 1) | 0.197 |
| Range of the constants | 1.573 − 1.639 | −0.066 |

The root of the sum of their squares is 0.208 W/(m K).

A finite mesh misses the longest sound waves, and relaxation times treat collisions that keep the crystal momentum as if they resisted the flow. Both tend to make the value too low, and leaving out four-phonon scattering and defects makes it too high.

### The polymorph's values

At 300 K the mean is 1.71 ± 0.21 W/(m K). That bar is the mean's alone, and covers the mesh and the range of the third-order constants, but those constants weren't tested against DFT for S194. It doesn't cover the harmonic supercell's size, four-phonon scattering, the shift of frequencies with temperature or defects, which may matter more.

At 300 K S194 conducts 2.86, 2.03 and 0.234 W/(m K) along its conventional axes a, b and c. Half of its particle part comes from mean free paths under 11 nm, and grains of 30 nm would bring the mean down to 1.24 W/(m K).

The potential has no spins, so magnetic order, its heat capacity and its coupling to the lattice are left out. In S194 46% of the rms force at 600 K isn't harmonic, so its values at that temperature and above are rough. For Fe in S194 41% of the rms force isn't harmonic at 300 K, so that element's motion is rough from there. No separate long-range electric term is added to the phonons, so the splitting of longitudinal from transverse optical modes is missing at Γ and rough near it. The values are for a perfect crystal, and assume that the phase survives at each temperature.



Further known sources of error: the mesh of k-points or wave vectors.

## Inelastic neutron scattering of polymorph S194

The phonons here are calculated in the learned interatomic potential that was used for the structure search.

A neutron that creates a phonon loses that phonon's energy, so the scattering at each momentum transfer Q maps the spectrum. For one mode of angular frequency ω and eigenvector e, the strength is |Σ b·exp(−Q·U·Q/2)·(Q·e)/√m|²·(n + 1)·ħ/(2ω). Σ runs over the primitive cell's N atoms, b is the natural element's coherent scattering length in pymatgen's table, U the atom's mean square displacement, m its mass and n the mode's occupation. The dynamical matrix is taken at Q with the atoms' positions in its phases, so e already holds the phase factor through which the atoms interfere. S(Q, E) is the sum of the strengths in an energy bin, averaged over the directions of Q, and divided by N and by the bin's width. Modes under 0.1 THz are left out.

### Polymorph S194

The phonons are the learned potential's, from a supercell of 216 atoms. In each of 40 shells of Q, 0.25 1/Å thick, 100 vectors were drawn at random. The table gives S(Q, E) in thousandths of fm² per meV and atom, averaged over ranges of Q in 1/Å. Empty rows are skipped. Below the optical modes the scattering comes from few of the vectors, and is the least sure. Warming fills the low modes, but its thermal factor also weakens every one-phonon line, so the warm spectrum can lie under the cold one at high energies.

| Energy (meV) | 20 K, Q 0 to 2 | 20 K, Q 2 to 4 | 20 K, Q 4 to 6 | 20 K, Q 6 to 8 | 20 K, Q 8 to 10 | 300 K, Q 2 to 10 |
| --- | --- | --- | --- | --- | --- | --- |
| 0.0 to 0.7 | 4.1 | 2.1 | 156.8 | 7.6 | 179.0 | 507.1 |
| 0.7 to 1.5 | 6.7 | 45.6 | 97.9 | 43.0 | 168.7 | 465.5 |
| 1.5 to 2.2 | 7.2 | 29.6 | 114.1 | 176.3 | 274.6 | 621.0 |
| 2.2 to 3.0 | 5.7 | 48.8 | 115.6 | 176.4 | 318.6 | 564.9 |
| 3.0 to 3.7 | 6.8 | 69.6 | 157.1 | 272.6 | 519.0 | 702.3 |
| 3.7 to 4.4 | 5.7 | 64.7 | 201.8 | 329.8 | 510.6 | 721.8 |
| 4.4 to 5.2 | 6.6 | 68.6 | 188.8 | 340.5 | 475.2 | 607.7 |
| 5.2 to 5.9 | 4.7 | 60.9 | 137.7 | 298.9 | 443.3 | 484.0 |
| 5.9 to 6.7 | 5.1 | 59.2 | 145.2 | 260.2 | 427.0 | 424.0 |
| 6.7 to 7.4 | 4.4 | 69.9 | 173.1 | 278.7 | 489.9 | 443.9 |
| 7.4 to 8.1 | 4.1 | 66.9 | 167.8 | 299.4 | 442.1 | 414.5 |
| 8.1 to 8.9 | 4.6 | 53.6 | 129.5 | 248.7 | 390.2 | 324.3 |
| 8.9 to 9.6 | 5.6 | 64.4 | 177.2 | 327.7 | 418.4 | 389.8 |
| 9.6 to 10.4 | 5.3 | 57.6 | 158.0 | 262.5 | 407.6 | 333.3 |
| 10.4 to 11.1 | 2.2 | 31.1 | 81.7 | 135.3 | 192.4 | 159.4 |
| 11.1 to 11.8 | 2.0 | 25.2 | 72.4 | 139.8 | 203.4 | 142.3 |
| 11.8 to 12.6 | 0.9 | 11.3 | 34.8 | 62.3 | 85.5 | 64.3 |
| 12.6 to 13.3 | 0.6 | 8.8 | 30.7 | 44.7 | 81.3 | 54.3 |
| 13.3 to 14.0 | 2.0 | 18.6 | 54.5 | 107.0 | 144.2 | 96.5 |
| 14.0 to 14.8 | 2.4 | 15.6 | 40.1 | 78.4 | 115.6 | 71.7 |
| 14.8 to 15.5 | 1.0 | 7.5 | 19.6 | 33.6 | 58.2 | 28.4 |
| 15.5 to 16.3 | 0.5 | 3.3 | 8.3 | 13.1 | 24.6 | 9.9 |
| 16.3 to 17.0 | 25.3 | 137.9 | 352.8 | 654.9 | 1013.6 | 541.9 |
| 17.0 to 17.7 | 15.5 | 84.7 | 198.3 | 386.5 | 573.3 | 314.9 |
| 17.7 to 18.5 | 9.9 | 49.7 | 126.5 | 252.5 | 331.0 | 189.0 |
| 18.5 to 19.2 | 3.8 | 28.2 | 70.9 | 139.1 | 179.3 | 100.0 |
| 19.2 to 20.0 | 5.9 | 31.3 | 92.2 | 164.8 | 237.2 | 115.2 |
| 20.0 to 20.7 | 7.1 | 39.2 | 102.6 | 170.7 | 320.8 | 147.1 |
| 20.7 to 21.4 | 7.6 | 47.1 | 119.5 | 211.6 | 308.1 | 152.8 |
| 21.4 to 22.2 | 4.2 | 22.5 | 63.1 | 110.7 | 158.0 | 70.1 |
| 22.2 to 22.9 | 2.5 | 15.5 | 36.7 | 67.2 | 104.8 | 40.8 |
| 22.9 to 23.7 | 1.6 | 7.0 | 18.6 | 34.1 | 55.2 | 18.1 |
| 23.7 to 24.4 | 1.3 | 6.6 | 19.1 | 29.9 | 48.1 | 15.7 |
| 24.4 to 25.1 | 1.2 | 4.8 | 14.2 | 29.4 | 42.6 | 11.8 |
| 25.1 to 25.9 | 0.3 | 1.7 | 4.9 | 8.5 | 13.4 | 4.0 |
| 25.9 to 26.6 | 0.3 | 1.3 | 3.2 | 7.2 | 10.5 | 2.9 |
| 26.6 to 27.4 | 1.1 | 4.1 | 10.6 | 22.0 | 32.9 | 9.8 |
| 27.4 to 28.1 | 0.4 | 1.8 | 4.6 | 6.9 | 13.7 | 3.7 |
| 28.1 to 28.8 | 0.2 | 0.8 | 1.4 | 3.8 | 4.2 | 1.5 |

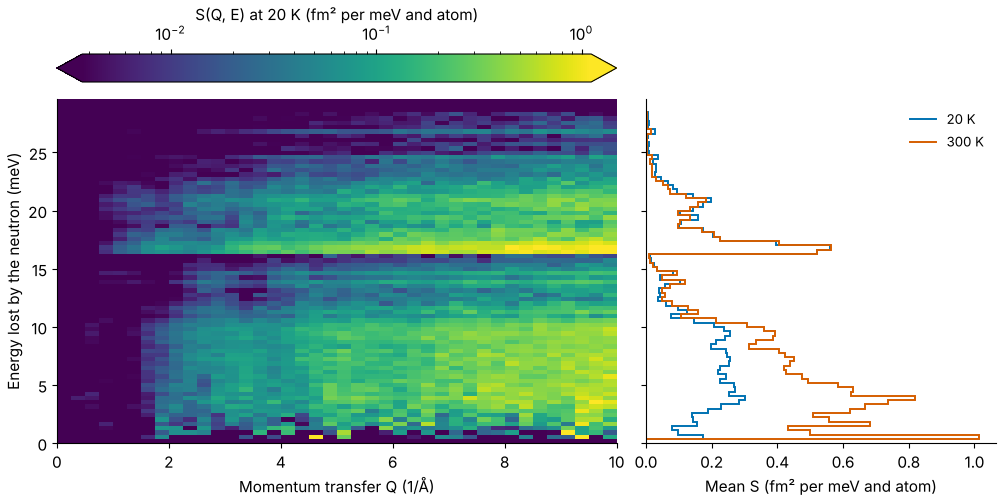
The coherent one-phonon scattering by a powder of S194 at 20 K (left, on a logarithmic scale), and its mean over Q from 2 to 10 1/Å at two temperatures (right). The speckle comes from sampling 100 vectors in each shell of Q.

These are the peaks of the mean spectrum at 20 K. A peak is a bin, 0.37 meV wide, that stands over three combined standard errors above the dip between it and any higher one. The search starts after the first bin that lies wholly above 0.1 THz, and at most the ten highest are listed.

| Energy (meV) | THz | S (fm² per meV and atom) | Standard error of S over ten batches of directions |
| --- | --- | --- | --- |
| 3.9 | 0.94 | 0.3014 | ±0.0168 |
| 9.4 | 2.28 | 0.2548 | ±0.0066 |
| 11.3 | 2.73 | 0.1239 | ±0.0052 |
| 13.9 | 3.35 | 0.1036 | ±0.0029 |
| 14.6 | 3.53 | 0.0822 | ±0.0026 |
| 16.8 | 4.07 | 0.5596 | ±0.0074 |
| 19.4 | 4.69 | 0.1581 | ±0.0073 |
| 20.9 | 5.05 | 0.1987 | ±0.0101 |
| 24.6 | 5.94 | 0.0376 | ±0.0012 |
| 26.8 | 6.48 | 0.0276 | ±0.0011 |

### Limits

As a test, six supercells were drawn from the harmonic phonons' own distribution of displacements, with zero-point motion. This is the rms force that the harmonic constants miss in them, as a share of the whole, at the first of 100, 300 and 600 K where it passes 40%. A large share need not shift an element's mean frequency much.

| T (K) | All atoms of S194 | Fe | Ni | Zn | I |
| --- | --- | --- | --- | --- | --- |
| 300 | 33% | 41% | 34% | 31% | 31% |
| 600 | 46% | 50% | 53% | 42% | 44% |

The bars cover the sampling alone. Incoherent scattering, absorption, scattering by several phonons and the modes' widths are left out, as is which Q and E an instrument can reach. In S194 46% of the rms force at 600 K isn't harmonic, so its values at that temperature and above are rough. For Fe in S194 41% of the rms force isn't harmonic at 300 K, so that element's motion is rough from there. No separate long-range electric term is added to the phonons, so the splitting of longitudinal from transverse optical modes is missing at Γ and rough near it. The potential has no spins, and magnetic scattering is left out.

## Powder patterns and thermal motion of polymorph S194

DFT here is VASP in r²SCAN+rVV10.

The phonons here are calculated in the learned interatomic potential that was used for the structure search.

A powder pattern is how a laboratory would recognise the phase. The lines' places follow from the cell by Bragg's law, λ = 2d sin θ, and their strengths from the structure factor F = Σ f·exp(−2π² g·U·g)·exp(2πi g·r), summed over the atoms. Here g is the reciprocal vector of length 1/d, r an atom's place, U its tensor of mean square displacements, and f its scattering strength. For X-rays f starts at the atomic number and falls with sin θ/λ, and for neutrons it's a fixed length, which doesn't grow with the atomic number. Both come from standard tables for neutral, natural atoms. The wavelength is set to λ = 1.5406 Å (copper Kα₁) throughout.

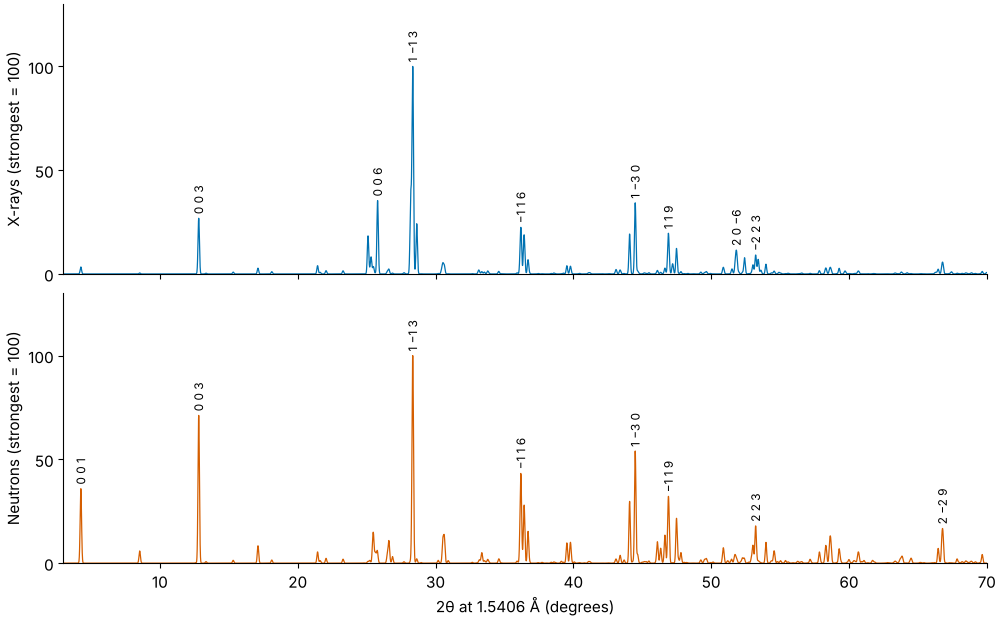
The calculated powder pattern of S194, for X-rays (top) and neutrons (bottom). Lines are given a full width of 0.12°, and some strong peaks are labelled, in the conventional cell of S194, by the reflection that adds the most at their top.

### Polymorph S194

DFT's static cell, in P1, has a = 4.086, b = 6.989 and c = 20.491 Å, with α = 89.1°, β = 89.9° and γ = 90.0°. The thermal strain comes from the learned potential's phonons in twelve strained cells. To first order it is the elastic compliance times Σ E·γ/V, where E is a mode's energy with its zero-point part, γ its Grüneisen tensor and V the volume. At 300 K that gives 0.48%, 0.58% and 1.05% along a, b and c. The cell then has a = 4.105, b = 7.029 and c = 20.707 Å, with α = 89.2°, β = 89.9° and γ = 90.0°, which is 2.1% larger in volume. The fractional coordinates are left as DFT's.

#### Thermal motion

An atom of mass m has U = Σ E·e·e*/(m·ω²), averaged over the mesh's wave vectors and summed over the branches, where E is a mode's energy with its zero-point part and e the atom's part of its eigenvector. These come from the learned potential's harmonic phonons, on a mesh of 20×12×4. A finite mesh misses a little of the longest waves' motion. At 300 K the distinct sites have the following, in Å², with B = 8π²U for the mean.

| Element and Wyckoff letter | x | y | z | Least U | Middle | Greatest | Mean U | B |
| --- | --- | --- | --- | --- | --- | --- | --- | --- |
| Fe a | 0.5156 | 0.6531 | 0.8461 | 0.0153 | 0.0155 | 0.0244 | 0.0184 | 1.45 |
| Fe a | 0.0155 | 0.1536 | 0.8455 | 0.0155 | 0.0156 | 0.0250 | 0.0187 | 1.48 |
| Ni a | 0.0122 | 0.1378 | 0.1692 | 0.0122 | 0.0125 | 0.0190 | 0.0145 | 1.15 |
| Ni a | 0.5122 | 0.6381 | 0.1689 | 0.0122 | 0.0123 | 0.0186 | 0.0144 | 1.13 |
| Zn a | 0.0124 | 0.8384 | 0.5482 | 0.0180 | 0.0199 | 0.0348 | 0.0242 | 1.91 |
| Zn a | 0.0114 | 0.4520 | 0.4609 | 0.0179 | 0.0197 | 0.0355 | 0.0244 | 1.92 |
| I a | 0.0121 | 0.8225 | 0.7677 | 0.0145 | 0.0148 | 0.0186 | 0.0160 | 1.26 |
| I a | 0.5109 | 0.9830 | 0.9237 | 0.0145 | 0.0145 | 0.0184 | 0.0158 | 1.25 |
| I a | 0.5121 | 0.0110 | 0.5990 | 0.0162 | 0.0174 | 0.0339 | 0.0225 | 1.78 |
| I a | 0.0126 | 0.8090 | 0.0960 | 0.0131 | 0.0133 | 0.0162 | 0.0142 | 1.12 |
| I a | 0.5132 | 0.3085 | 0.0963 | 0.0131 | 0.0133 | 0.0165 | 0.0143 | 1.13 |
| I a | 0.0121 | 0.4686 | 0.2421 | 0.0129 | 0.0135 | 0.0167 | 0.0144 | 1.13 |
| I a | 0.0189 | 0.4822 | 0.9242 | 0.0145 | 0.0145 | 0.0181 | 0.0157 | 1.24 |
| I a | 0.5119 | 0.2792 | 0.4101 | 0.0161 | 0.0173 | 0.0336 | 0.0223 | 1.76 |
| I a | 0.0119 | 0.8087 | 0.4214 | 0.0188 | 0.0243 | 0.0296 | 0.0242 | 1.91 |
| I a | 0.0134 | 0.4817 | 0.5876 | 0.0189 | 0.0245 | 0.0301 | 0.0245 | 1.94 |
| I a | 0.5118 | 0.9660 | 0.2421 | 0.0132 | 0.0135 | 0.0164 | 0.0144 | 1.14 |
| I a | 0.5197 | 0.3253 | 0.7676 | 0.0146 | 0.0150 | 0.0184 | 0.0160 | 1.26 |

| T (K) | Mean U of Fe | Mean U of Ni | Mean U of Zn | Mean U of I |
| --- | --- | --- | --- | --- |
| 0 | 0.0029 | 0.0025 | 0.0028 | 0.0020 |
| 100 | 0.0068 | 0.0054 | 0.0086 | 0.0062 |
| 200 | 0.0126 | 0.0098 | 0.0164 | 0.0120 |
| 300 | 0.0185 | 0.0145 | 0.0243 | 0.0179 |
| 400 | 0.0246 | 0.0191 | 0.0323 | 0.0238 |
| 600 | 0.0367 | 0.0286 | 0.0483 | 0.0356 |
| 900 | 0.0550 | 0.0427 | 0.0723 | 0.0533 |

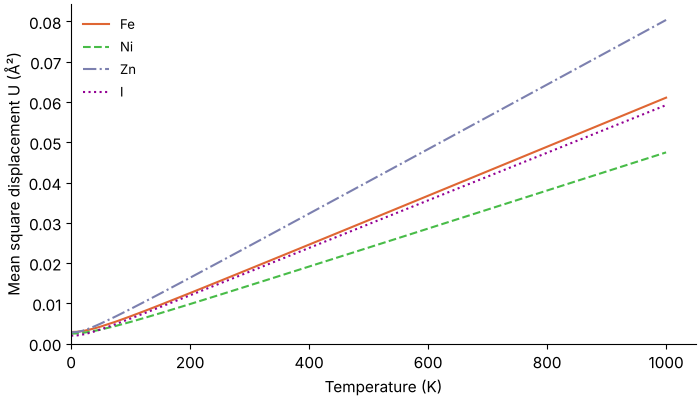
The harmonic mean square displacement along one direction in S194, averaged over directions and over each element's atoms. What remains at 0 K is zero-point motion.

#### The strongest X-ray line, worked through

For 1 1 −3, d = 3.1435 Å, so 2θ = 28.37° and sin θ/λ = 0.1591 per Å. Each element's sum is over its atoms in the calculated cell of 18, and holds their phases and thermal factors.

| Element | f (electrons) | Sum, real part | Imaginary part |
| --- | --- | --- | --- |
| Fe | 21.49 | −1.310 | −1.420 |
| Ni | 23.63 | −1.213 | −1.522 |
| Zn | 25.78 | 1.090 | 1.379 |
| I | 45.07 | −6.078 | −7.287 |

Adding f times each sum gives |F| = 469.9 electrons. The line's strength is |F|² times the number of equivalent reflections, 2, times the Lorentz and polarisation factor (1 + cos²2θ)/(sin²θ·cos θ) = 30.5. Neutrons have the same form without the factor 1 + cos²2θ.

#### Lines

From 2θ = 3.1° to 70°, 174 distinct reflections reach 1% of the strongest for X-rays or for neutrons. These are the 150 strongest. Reflections that overlap are listed apart.

| h k l | d (Å) | 2θ (°) | Equivalents | X-ray F (electrons) | X-ray strength (strongest = 100) | Neutron F (fm) | Neutron strength (strongest = 100) |
| --- | --- | --- | --- | --- | --- | --- | --- |
| 0 0 1 | 20.7048 | 4.26 | 2 | 20.9 | 9.4 | 12.0 | 50.4 |
| 0 0 2 | 10.3524 | 8.53 | 2 | 15.7 | 1.3 | 9.7 | 8.3 |
| 0 0 3 | 6.9016 | 12.82 | 2 | 178.4 | 74.5 | 50.6 | 100.0 |
| 0 1 −2 | 5.7796 | 15.32 | 2 | 38.9 | 2.5 | 8.3 | 1.9 |
| 0 0 4 | 5.1762 | 17.12 | 2 | 77.1 | 7.7 | 23.1 | 11.8 |
| 0 1 −3 | 4.8922 | 18.12 | 2 | 51.4 | 3.1 | 10.4 | 2.1 |
| 0 1 −4 | 4.1418 | 21.44 | 2 | 52.9 | 2.3 | 10.8 | 1.7 |
| 0 0 5 | 4.1410 | 21.44 | 2 | 103.8 | 8.8 | 20.4 | 5.9 |
| 1 0 0 | 4.1053 | 21.63 | 2 | 52.2 | 2.2 | 11.0 | 1.7 |
| 1 0 1 | 4.0280 | 22.05 | 2 | 54.4 | 2.3 | 11.1 | 1.7 |
| 1 0 −1 | 4.0259 | 22.06 | 2 | 52.7 | 2.1 | 10.9 | 1.6 |
| 1 0 2 | 3.8179 | 23.28 | 2 | 57.3 | 2.3 | 10.8 | 1.4 |
| 1 0 −2 | 3.8145 | 23.30 | 2 | 54.6 | 2.0 | 10.5 | 1.3 |
| 1 1 0 | 3.5452 | 25.10 | 2 | 205.6 | 24.8 | 3.0 | 0.1 |
| 1 −1 0 | 3.5447 | 25.10 | 2 | 207.2 | 25.2 | 2.8 | 0.1 |
| 1 0 3 | 3.5303 | 25.21 | 2 | 48.1 | 1.3 | 9.0 | 0.8 |
| 1 0 −3 | 3.5263 | 25.24 | 2 | 58.2 | 2.0 | 10.2 | 1.1 |
| 0 2 0 | 3.5144 | 25.32 | 2 | 196.0 | 22.1 | 1.9 | 0.0 |
| 1 1 1 | 3.4989 | 25.44 | 2 | 50.3 | 1.4 | 22.5 | 5.2 |
| −1 1 1 | 3.4971 | 25.45 | 2 | 52.6 | 1.6 | 22.3 | 5.1 |
| 1 −1 1 | 3.4906 | 25.50 | 2 | 83.7 | 4.0 | 26.6 | 7.2 |
| 1 1 −1 | 3.4899 | 25.50 | 2 | 83.9 | 4.0 | 26.1 | 6.9 |
| 0 2 1 | 3.4724 | 25.63 | 2 | 34.7 | 0.7 | 25.8 | 6.7 |
| 0 2 −1 | 3.4573 | 25.75 | 2 | 62.8 | 2.2 | 22.6 | 5.1 |
| 0 0 6 | 3.4508 | 25.80 | 2 | 418.2 | 96.9 | 20.9 | 4.4 |
| 1 1 2 | 3.3621 | 26.49 | 2 | 58.8 | 1.8 | 16.8 | 2.7 |
| −1 1 2 | 3.3593 | 26.51 | 2 | 54.3 | 1.5 | 16.9 | 2.7 |
| 1 −1 2 | 3.3479 | 26.60 | 2 | 75.0 | 2.9 | 26.1 | 6.4 |
| 1 1 −2 | 3.3460 | 26.62 | 2 | 80.7 | 3.4 | 27.3 | 7.0 |
| 0 2 2 | 3.3413 | 26.66 | 2 | 9.8 | 0.0 | 15.5 | 2.3 |
| 0 2 −2 | 3.3145 | 26.88 | 2 | 47.6 | 1.2 | 21.9 | 4.4 |
| 1 1 3 | 3.1636 | 28.19 | 2 | 341.5 | 53.6 | 9.9 | 0.8 |
| −1 1 3 | 3.1602 | 28.22 | 2 | 342.2 | 53.7 | 9.9 | 0.8 |
| 0 2 3 | 3.1486 | 28.32 | 2 | 457.4 | 95.1 | 76.0 | 48.2 |
| 1 −1 3 | 3.1460 | 28.35 | 2 | 468.6 | 99.6 | 78.2 | 50.9 |
| 1 1 −3 | 3.1435 | 28.37 | 2 | 469.9 | 100.0 | 78.4 | 51.1 |
| 0 2 −3 | 3.1151 | 28.63 | 2 | 388.8 | 67.1 | 17.8 | 2.6 |
| 0 0 7 | 2.9578 | 30.19 | 2 | 42.1 | 0.7 | 16.0 | 1.9 |
| 1 1 4 | 2.9357 | 30.42 | 2 | 84.7 | 2.8 | 4.7 | 0.2 |
| −1 1 4 | 2.9322 | 30.46 | 2 | 80.9 | 2.5 | 4.8 | 0.2 |
| 0 2 4 | 2.9256 | 30.53 | 2 | 178.2 | 12.3 | 44.9 | 14.6 |
| 1 −1 4 | 2.9171 | 30.62 | 2 | 122.8 | 5.8 | 35.6 | 9.1 |
| 1 1 −4 | 2.9144 | 30.65 | 2 | 116.1 | 5.2 | 34.4 | 8.5 |
| 0 2 −4 | 2.8898 | 30.92 | 2 | 24.4 | 0.2 | 15.6 | 1.7 |
| 1 1 5 | 2.7035 | 33.11 | 2 | 90.9 | 2.7 | 7.0 | 0.3 |
| −1 1 5 | 2.7002 | 33.15 | 2 | 88.8 | 2.6 | 6.1 | 0.2 |
| 0 2 5 | 2.6971 | 33.19 | 2 | 53.4 | 0.9 | 17.9 | 2.0 |
| 1 −1 5 | 2.6855 | 33.34 | 2 | 68.5 | 1.5 | 24.1 | 3.6 |
| 1 1 −5 | 2.6827 | 33.37 | 2 | 74.7 | 1.8 | 25.4 | 4.0 |
| 1 −2 0 | 2.6695 | 33.54 | 2 | 66.1 | 1.4 | 11.9 | 0.9 |
| 1 2 1 | 2.6517 | 33.77 | 2 | 81.2 | 2.1 | 14.5 | 1.3 |
| −1 2 1 | 2.6507 | 33.79 | 2 | 76.5 | 1.8 | 13.9 | 1.2 |
| 1 2 2 | 2.5922 | 34.57 | 2 | 77.5 | 1.8 | 14.5 | 1.2 |
| −1 2 2 | 2.5907 | 34.59 | 2 | 75.7 | 1.7 | 14.3 | 1.2 |
| 1 1 6 | 2.4825 | 36.15 | 2 | 293.1 | 23.0 | 67.8 | 24.3 |
| −1 1 6 | 2.4795 | 36.20 | 2 | 295.1 | 23.3 | 68.2 | 24.6 |
| 0 2 6 | 2.4787 | 36.21 | 2 | 296.6 | 23.5 | 60.4 | 19.2 |
| 1 −1 6 | 2.4658 | 36.41 | 2 | 327.5 | 28.3 | 63.7 | 21.2 |
| 1 1 −6 | 2.4632 | 36.45 | 2 | 327.4 | 28.2 | 63.8 | 21.2 |
| 0 2 −6 | 2.4461 | 36.71 | 2 | 270.7 | 19.0 | 64.6 | 21.5 |
| 0 3 1 | 2.3315 | 38.58 | 2 | 72.9 | 1.2 | 12.8 | 0.8 |
| 0 0 9 | 2.3005 | 39.13 | 2 | 44.1 | 0.4 | 16.6 | 1.3 |
| 1 1 7 | 2.2799 | 39.49 | 2 | 16.5 | 0.1 | 16.6 | 1.2 |
| 0 2 7 | 2.2779 | 39.53 | 2 | 221.6 | 10.8 | 50.4 | 11.4 |
| 1 −1 7 | 2.2649 | 39.77 | 2 | 163.5 | 5.8 | 42.1 | 7.9 |
| 1 1 −7 | 2.2625 | 39.81 | 2 | 159.6 | 5.5 | 41.2 | 7.5 |
| 0 1 9 | 2.1950 | 41.09 | 2 | 81.6 | 1.3 | 14.7 | 0.9 |
| 1 1 8 | 2.0982 | 43.08 | 2 | 94.2 | 1.6 | 11.2 | 0.5 |
| 0 2 8 | 2.0973 | 43.10 | 2 | 134.2 | 3.3 | 22.9 | 2.0 |
| −1 1 8 | 2.0958 | 43.13 | 2 | 87.3 | 1.4 | 9.8 | 0.4 |
| 1 −1 8 | 2.0847 | 43.37 | 2 | 129.4 | 3.0 | 27.6 | 2.9 |
| 1 1 −8 | 2.0826 | 43.42 | 2 | 128.1 | 2.9 | 28.0 | 3.0 |
| 0 0 10 | 2.0705 | 43.68 | 2 | 17.3 | 0.1 | 23.6 | 2.1 |
| 2 0 0 | 2.0527 | 44.08 | 2 | 556.6 | 53.5 | 106.1 | 41.8 |
| 1 3 0 | 2.0350 | 44.48 | 2 | 530.7 | 47.6 | 101.9 | 37.9 |
| 1 −3 0 | 2.0347 | 44.49 | 2 | 532.1 | 47.9 | 102.2 | 38.1 |
| 1 3 1 | 2.0277 | 44.65 | 2 | 110.7 | 2.1 | 29.1 | 3.1 |
| −1 3 1 | 2.0271 | 44.67 | 2 | 104.3 | 1.8 | 27.8 | 2.8 |
| 0 1 10 | 1.9933 | 45.47 | 2 | 86.9 | 1.2 | 15.0 | 0.8 |
| 2 0 3 | 1.9682 | 46.08 | 2 | 126.9 | 2.5 | 47.2 | 7.7 |
| 2 0 −3 | 1.9668 | 46.11 | 2 | 125.6 | 2.5 | 47.2 | 7.6 |
| 1 3 3 | 1.9584 | 46.32 | 2 | 85.4 | 1.1 | 38.9 | 5.2 |
| −1 3 3 | 1.9574 | 46.35 | 2 | 85.2 | 1.1 | 39.0 | 5.2 |
| 1 −3 3 | 1.9459 | 46.64 | 2 | 160.9 | 3.9 | 53.3 | 9.5 |
| 1 3 −3 | 1.9455 | 46.65 | 2 | 159.8 | 3.9 | 53.1 | 9.5 |
| 1 1 9 | 1.9367 | 46.87 | 2 | 434.7 | 28.4 | 87.7 | 25.7 |
| 0 2 9 | 1.9366 | 46.88 | 2 | 185.2 | 5.2 | 0.1 | 0.0 |
| −1 1 9 | 1.9346 | 46.93 | 2 | 437.3 | 28.7 | 88.3 | 26.0 |
| 1 −1 9 | 1.9249 | 47.18 | 2 | 226.8 | 7.6 | 6.9 | 0.2 |
| 1 1 −9 | 1.9230 | 47.23 | 2 | 228.7 | 7.7 | 7.0 | 0.2 |
| 0 2 −9 | 1.9132 | 47.48 | 2 | 483.8 | 34.1 | 96.2 | 30.2 |
| 2 0 4 | 1.9090 | 47.60 | 2 | 55.3 | 0.4 | 22.2 | 1.6 |
| 2 0 −4 | 1.9073 | 47.64 | 2 | 53.0 | 0.4 | 20.8 | 1.4 |
| 1 3 4 | 1.9018 | 47.79 | 2 | 108.2 | 1.7 | 34.3 | 3.8 |
| −1 3 4 | 1.9007 | 47.82 | 2 | 106.3 | 1.6 | 33.7 | 3.7 |
| 1 3 5 | 1.8352 | 49.64 | 2 | 113.2 | 1.7 | 22.8 | 1.6 |
| −1 3 5 | 1.8340 | 49.67 | 2 | 110.0 | 1.6 | 22.8 | 1.6 |
| 1 1 10 | 1.7940 | 50.86 | 2 | 202.8 | 5.1 | 45.7 | 6.1 |
| −1 1 10 | 1.7922 | 50.91 | 2 | 197.7 | 4.9 | 44.6 | 5.8 |
| 0 2 −10 | 1.7737 | 51.48 | 2 | 117.9 | 1.7 | 30.0 | 2.6 |
| 2 2 0 | 1.7726 | 51.51 | 2 | 149.3 | 2.7 | 2.0 | 0.0 |
| 2 −2 0 | 1.7723 | 51.52 | 2 | 147.6 | 2.6 | 2.4 | 0.0 |
| 2 2 1 | 1.7673 | 51.68 | 2 | 23.6 | 0.1 | 24.3 | 1.7 |
| −2 2 1 | 1.7667 | 51.70 | 2 | 25.4 | 0.1 | 23.7 | 1.6 |
| 2 0 6 | 1.7652 | 51.75 | 2 | 315.9 | 12.0 | 19.0 | 1.0 |
| 2 0 −6 | 1.7631 | 51.81 | 2 | 317.9 | 12.1 | 19.0 | 1.0 |
| 1 3 6 | 1.7623 | 51.84 | 2 | 294.9 | 10.4 | 19.3 | 1.0 |
| −1 3 6 | 1.7611 | 51.88 | 2 | 296.6 | 10.5 | 19.3 | 1.0 |
| 0 4 0 | 1.7572 | 52.00 | 2 | 141.0 | 2.4 | 7.0 | 0.1 |
| 0 4 −1 | 1.7489 | 52.26 | 2 | 82.9 | 0.8 | 21.8 | 1.3 |
| 1 −3 6 | 1.7444 | 52.41 | 2 | 308.6 | 11.1 | 15.5 | 0.7 |
| 1 3 −6 | 1.7437 | 52.43 | 2 | 308.9 | 11.1 | 15.5 | 0.7 |
| 0 4 −2 | 1.7286 | 52.93 | 2 | 119.3 | 1.6 | 35.0 | 3.3 |
| 0 0 12 | 1.7254 | 53.03 | 2 | 326.2 | 12.1 | 65.7 | 11.7 |
| 2 2 3 | 1.7201 | 53.21 | 2 | 346.9 | 13.6 | 70.6 | 13.5 |
| −2 2 3 | 1.7189 | 53.25 | 2 | 350.5 | 13.8 | 71.3 | 13.7 |
| 2 −2 3 | 1.7144 | 53.40 | 2 | 298.9 | 10.0 | 16.1 | 0.7 |
| 2 2 −3 | 1.7137 | 53.42 | 2 | 298.6 | 10.0 | 16.1 | 0.7 |
| 0 4 3 | 1.7083 | 53.61 | 2 | 209.8 | 4.9 | 0.7 | 0.0 |
| 0 4 −3 | 1.6975 | 53.97 | 2 | 346.3 | 13.1 | 73.0 | 14.1 |
| 2 2 4 | 1.6810 | 54.55 | 2 | 144.0 | 2.2 | 43.3 | 4.9 |
| −2 2 4 | 1.6796 | 54.60 | 2 | 135.3 | 1.9 | 41.3 | 4.4 |
| 0 4 4 | 1.6707 | 54.91 | 2 | 138.6 | 2.0 | 4.8 | 0.1 |
| 0 4 −4 | 1.6573 | 55.40 | 2 | 57.5 | 0.3 | 23.6 | 1.4 |
| 0 4 −5 | 1.6099 | 57.17 | 2 | 76.5 | 0.6 | 29.3 | 2.1 |
| 0 0 13 | 1.5927 | 57.85 | 2 | 214.6 | 4.3 | 55.2 | 7.2 |
| 2 2 6 | 1.5818 | 58.28 | 2 | 232.8 | 5.0 | 56.3 | 7.4 |
| −2 2 6 | 1.5801 | 58.35 | 2 | 234.1 | 5.0 | 56.8 | 7.5 |
| 0 4 6 | 1.5743 | 58.59 | 2 | 214.5 | 4.2 | 60.3 | 8.4 |
| 2 −2 6 | 1.5730 | 58.64 | 2 | 209.5 | 4.0 | 59.9 | 8.3 |
| 2 2 −6 | 1.5718 | 58.69 | 2 | 211.7 | 4.0 | 60.3 | 8.4 |
| 0 4 −6 | 1.5575 | 59.28 | 2 | 273.1 | 6.6 | 62.0 | 8.8 |
| 1 −1 12 | 1.5480 | 59.68 | 2 | 158.0 | 2.2 | 2.0 | 0.0 |
| 1 1 −12 | 1.5467 | 59.74 | 2 | 158.8 | 2.2 | 2.1 | 0.0 |
| 0 2 −12 | 1.5408 | 59.99 | 2 | 10.6 | 0.0 | 28.0 | 1.8 |
| 2 2 7 | 1.5257 | 60.65 | 2 | 178.6 | 2.7 | 47.8 | 5.0 |
| −2 2 7 | 1.5240 | 60.72 | 2 | 172.3 | 2.5 | 46.2 | 4.7 |
| 0 4 −7 | 1.5020 | 61.71 | 2 | 73.3 | 0.4 | 28.3 | 1.7 |
| 0 2 13 | 1.4579 | 63.79 | 2 | 160.2 | 1.9 | 7.7 | 0.1 |
| 1 1 13 | 1.4571 | 63.83 | 2 | 63.9 | 0.3 | 30.5 | 1.9 |
| −1 1 13 | 1.4558 | 63.89 | 2 | 63.3 | 0.3 | 30.1 | 1.8 |
| 0 4 −8 | 1.4449 | 64.43 | 2 | 73.7 | 0.4 | 25.8 | 1.3 |
| 2 2 9 | 1.4095 | 66.26 | 2 | 149.8 | 1.6 | 0.6 | 0.0 |
| −2 2 9 | 1.4078 | 66.35 | 2 | 153.4 | 1.6 | 0.5 | 0.0 |
| 0 4 9 | 1.4054 | 66.47 | 2 | 291.1 | 5.8 | 69.7 | 9.3 |
| 2 −2 9 | 1.4003 | 66.75 | 2 | 389.5 | 10.3 | 89.2 | 15.2 |
| 2 2 −9 | 1.3989 | 66.82 | 2 | 391.8 | 10.4 | 89.8 | 15.4 |
| 0 4 −9 | 1.3876 | 67.44 | 2 | 195.7 | 2.5 | 8.9 | 0.1 |
| 0 0 15 | 1.3803 | 67.84 | 2 | 121.7 | 1.0 | 38.0 | 2.7 |
| 0 4 10 | 1.3486 | 69.67 | 2 | 231.3 | 3.3 | 56.7 | 5.8 |

### Limits

As a test, six supercells were drawn from the harmonic phonons' own distribution of displacements, with zero-point motion. This is the rms force that the harmonic constants miss in them, as a share of the whole, at the first of 100, 300 and 600 K where it passes 40%. A large share need not shift an element's mean frequency much.

| T (K) | All atoms of S194 | Fe | Ni | Zn | I |
| --- | --- | --- | --- | --- | --- |
| 300 | 33% | 41% | 34% | 31% | 31% |
| 600 | 46% | 50% | 53% | 42% | 44% |

Texture, absorption, anomalous scattering and diffuse scattering are left out. The neutron pattern is the nuclei's alone, with no magnetic lines. In S194 46% of the rms force at 600 K isn't harmonic, so its values at that temperature and above are rough. For Fe in S194 41% of the rms force isn't harmonic at 300 K, so that element's motion is rough from there. No separate long-range electric term is added to the phonons, so the splitting of longitudinal from transverse optical modes is missing at Γ and rough near it. Fluorescence from Fe would raise the background at this wavelength (copper Kα₁).

## Local structure and the atoms' vibrations of polymorph S194

The phonons here are calculated in the learned interatomic potential that was used for the structure search.

Total scattering and X-ray absorption fine structure see distances between atoms, blurred by vibration. Neighbours tend to move together, so the blur is less than their separate motions would give. For two atoms joined by the unit vector d, the mean square relative displacement is σ² = d·U₁·d + d·U₂·d − 2⟨(d·u₁)(d·u₂)⟩, where U is an atom's own mean square displacement and the last term is summed over all the phonons with their phases.

### Polymorph S194

The phonons are the learned potential's, from a supercell of 216 atoms and a mesh of 20×12×4 wave vectors. Distances are those of its static structure, with no thermal expansion.

#### Near contacts

Each row is a set of contacts that symmetry makes equal, in the first shell of its two elements. Two elements are listed if their shortest distance is within 1.25 times the larger of their nearest-neighbour distances. A shell ends at the widest gap in their distances that begins within 1.35 times the shortest. σ² is in Å². The last column is the share of the two atoms' separate motion at 300 K that their moving together removes.

| Pair | Length (Å) | In the primitive cell | σ² at 20 K | σ² at 100 K | σ² at 200 K | σ² at 300 K | σ² at 450 K | σ² at 600 K | Correlation |
| --- | --- | --- | --- | --- | --- | --- | --- | --- | --- |
| Fe–I | 2.825 | 2 | 0.0033 | 0.0047 | 0.0080 | 0.0116 | 0.0172 | 0.0228 | 66% |
| Fe–I | 2.826 | 2 | 0.0033 | 0.0048 | 0.0081 | 0.0117 | 0.0172 | 0.0229 | 66% |
| Fe–I | 2.826 | 2 | 0.0033 | 0.0047 | 0.0080 | 0.0116 | 0.0171 | 0.0227 | 66% |
| Fe–I | 2.828 | 2 | 0.0033 | 0.0048 | 0.0082 | 0.0119 | 0.0175 | 0.0232 | 66% |
| Fe–I | 2.832 | 1 | 0.0033 | 0.0048 | 0.0083 | 0.0120 | 0.0176 | 0.0234 | 65% |
| Fe–I | 2.832 | 1 | 0.0033 | 0.0048 | 0.0082 | 0.0119 | 0.0176 | 0.0234 | 65% |
| Fe–I | 2.835 | 1 | 0.0034 | 0.0050 | 0.0085 | 0.0123 | 0.0181 | 0.0241 | 64% |
| Fe–I | 2.841 | 1 | 0.0034 | 0.0051 | 0.0087 | 0.0127 | 0.0187 | 0.0249 | 64% |
| Ni–I | 2.761 | 2 | 0.0031 | 0.0045 | 0.0076 | 0.0110 | 0.0162 | 0.0214 | 61% |
| Ni–I | 2.764 | 2 | 0.0032 | 0.0046 | 0.0077 | 0.0112 | 0.0165 | 0.0219 | 60% |
| Ni–I | 2.766 | 2 | 0.0032 | 0.0046 | 0.0079 | 0.0114 | 0.0168 | 0.0223 | 60% |
| Ni–I | 2.766 | 2 | 0.0032 | 0.0046 | 0.0078 | 0.0113 | 0.0166 | 0.0221 | 60% |
| Ni–I | 2.768 | 1 | 0.0032 | 0.0046 | 0.0078 | 0.0113 | 0.0167 | 0.0221 | 60% |
| Ni–I | 2.775 | 1 | 0.0033 | 0.0048 | 0.0082 | 0.0119 | 0.0175 | 0.0233 | 59% |
| Ni–I | 2.775 | 1 | 0.0033 | 0.0048 | 0.0081 | 0.0118 | 0.0174 | 0.0230 | 59% |
| Ni–I | 2.784 | 1 | 0.0034 | 0.0050 | 0.0087 | 0.0126 | 0.0186 | 0.0246 | 57% |
| Zn–I | 2.589 | 2 | 0.0021 | 0.0025 | 0.0038 | 0.0053 | 0.0077 | 0.0102 | 86% |
| Zn–I | 2.591 | 2 | 0.0021 | 0.0025 | 0.0038 | 0.0054 | 0.0078 | 0.0103 | 86% |
| Zn–I | 2.606 | 1 | 0.0022 | 0.0027 | 0.0042 | 0.0059 | 0.0086 | 0.0114 | 90% |
| Zn–I | 2.609 | 1 | 0.0022 | 0.0028 | 0.0043 | 0.0061 | 0.0088 | 0.0117 | 90% |
| Zn–I | 2.610 | 1 | 0.0023 | 0.0028 | 0.0043 | 0.0061 | 0.0088 | 0.0117 | 86% |
| Zn–I | 2.611 | 1 | 0.0023 | 0.0028 | 0.0043 | 0.0061 | 0.0089 | 0.0117 | 86% |

Where a shell is narrow, a measurement sees its thermal σ² and the static variance of its lengths added together. By kind, and split at any gap of over 0.2 Å, these are:

| Pair | Contacts in the primitive cell | Mean length (Å) | Static variance (Å²) | Thermal σ² at 20 K (Å²) | At 300 K | Range of lengths (Å) | Range of σ² at 300 K |
| --- | --- | --- | --- | --- | --- | --- | --- |
| Fe–I | 12 | 2.829 | 0.0000 | 0.0033 | 0.0119 | 2.825 to 2.841 | 0.0116 to 0.0127 |
| Ni–I | 12 | 2.768 | 0.0000 | 0.0032 | 0.0114 | 2.761 to 2.784 | 0.0110 to 0.0126 |
| Zn–I | 8 | 2.599 | 0.0001 | 0.0022 | 0.0057 | 2.589 to 2.611 | 0.0053 to 0.0061 |

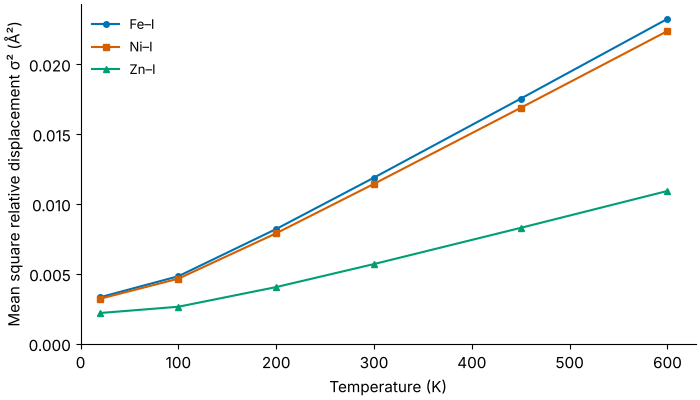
The mean σ² of each kind of near contact in S194. A stiff bond has a small value that rises slowly.

#### Pair distribution

Every pair within 13.5 Å adds a Gaussian of variance σ² at its distance. With ρᵢⱼ(r) the pairs of two elements per Å and per atom, each counted from both of its atoms, ρ the atoms per Å³ and w an element's weight, G(r) = Σ wᵢ·wⱼ·ρᵢⱼ(r)/(⟨w⟩²·r) − 4πr·ρ. Here ρ = 1/31.824. For X-rays w is taken as the atomic number, and for neutrons it is the natural element's scattering length in pymatgen's table. At 300 K, in 1/Å²:

| r (Å) | X-rays | neutrons |
| --- | --- | --- |
| 1.20 | −0.47 | −0.47 |
| 1.30 | −0.51 | −0.51 |
| 1.40 | −0.55 | −0.55 |
| 1.50 | −0.59 | −0.59 |
| 1.60 | −0.63 | −0.63 |
| 1.70 | −0.67 | −0.67 |
| 1.80 | −0.71 | −0.71 |
| 1.90 | −0.75 | −0.75 |
| 2.00 | −0.79 | −0.79 |
| 2.10 | −0.83 | −0.83 |
| 2.20 | −0.87 | −0.87 |
| 2.30 | −0.91 | −0.91 |
| 2.40 | −0.90 | −0.89 |
| 2.50 | −0.27 | −0.25 |
| 2.60 | 0.96 | 1.32 |
| 2.70 | 1.24 | 2.61 |
| 2.80 | 1.36 | 3.31 |
| 2.90 | 0.39 | 1.62 |
| 3.00 | −0.73 | −0.37 |
| 3.10 | −1.14 | −1.08 |
| 3.20 | −1.22 | −1.18 |
| 3.30 | −1.26 | −1.22 |
| 3.40 | −1.31 | −1.29 |
| 3.50 | −1.31 | −1.33 |
| 3.60 | −1.07 | −1.23 |
| 3.70 | −0.23 | −0.76 |
| 3.80 | 1.16 | 0.31 |
| 3.90 | 2.93 | 2.09 |
| 4.00 | 4.35 | 3.66 |
| 4.10 | 3.95 | 3.19 |
| 4.20 | 2.24 | 1.31 |
| 4.30 | 0.81 | −0.10 |
| 4.40 | −0.01 | −0.70 |
| 4.50 | −0.53 | −0.94 |
| 4.60 | −0.83 | −0.95 |
| 4.70 | −0.82 | −0.59 |
| 4.80 | −0.57 | 0.08 |
| 4.90 | −0.48 | 0.40 |
| 5.00 | −0.84 | −0.12 |
| 5.10 | −1.32 | −0.91 |
| 5.20 | −1.50 | −1.25 |
| 5.30 | −1.33 | −1.10 |
| 5.40 | −0.89 | −0.69 |
| 5.50 | −0.29 | −0.31 |
| 5.60 | 0.12 | −0.20 |
| 5.70 | 0.13 | −0.41 |
| 5.80 | −0.16 | −0.75 |
| 5.90 | −0.52 | −1.01 |
| 6.00 | −0.80 | −1.08 |
| 6.10 | −0.83 | −0.71 |
| 6.20 | −0.48 | 0.28 |
| 6.30 | −0.05 | 1.31 |
| 6.40 | −0.14 | 1.27 |
| 6.50 | −0.66 | 0.26 |
| 6.60 | −0.86 | −0.50 |
| 6.70 | −0.14 | −0.26 |
| 6.80 | 1.37 | 0.78 |
| 6.90 | 2.83 | 1.85 |
| 7.00 | 3.12 | 1.96 |
| 7.10 | 2.05 | 0.87 |
| 7.20 | 0.45 | −0.53 |
| 7.30 | −0.77 | −1.42 |
| 7.40 | −1.24 | −1.59 |
| 7.50 | −1.05 | −1.18 |
| 7.60 | −0.50 | −0.44 |
| 7.70 | 0.10 | 0.35 |
| 7.80 | 0.64 | 1.05 |
| 7.90 | 1.15 | 1.67 |
| 8.00 | 1.46 | 1.97 |

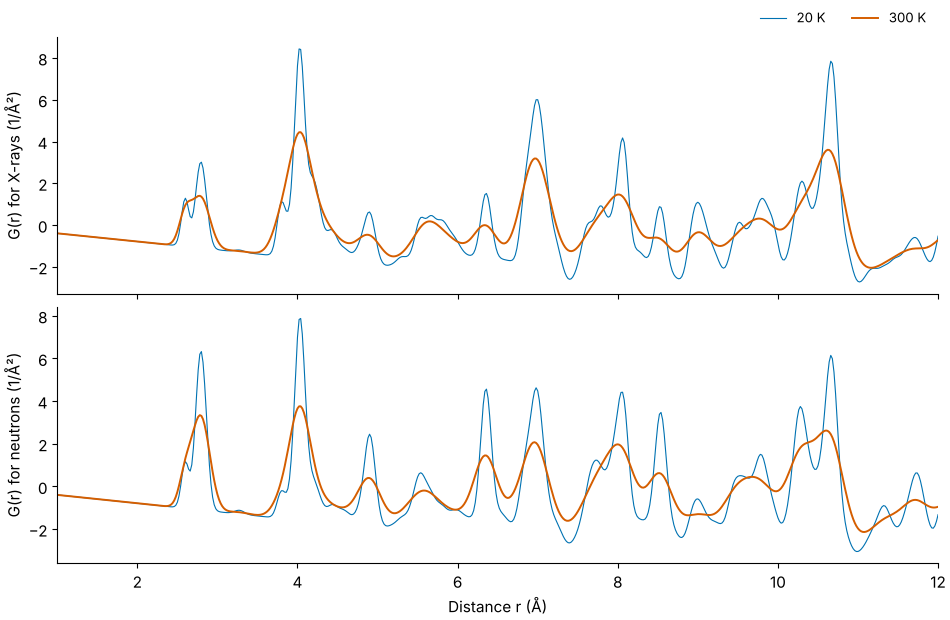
The reduced pair distribution function of S194 at 20 and 300 K, weighted for X-rays and for neutrons. The peaks' widths come from harmonic vibration alone, with no instrument's blur.

#### Kinetic energies and isotopes

An atom's kinetic energy K is half of its share of every mode's energy, and its mean force constant is its mass times its mean square angular frequency. K exceeds the classical 3kT/2 by an amount that, when hot, goes as the force constant over the mass, so among one element's sites the stiffest draws the heavy isotopes most. Modes too soft to count elsewhere are given their classical energy here. For a nominal isotope one unit heavier than the element's mean mass m, whether or not it has one, ln β = (K/kT − 3/2)/(m + 1), to first order in the mass. For the first site below at 300 K that is (40.167/25.852 − 1.5)/(55.84 + 1) = 0.95×10⁻³. Between two phases at equilibrium the difference of their 1000 ln β is the vibrational part of the fractionation, per thousand. In the heaviest elements the nucleus's size matters more.

| Element | Atoms | Nearest neighbour (Å) | K at 20 K (meV) | K at 300 K | K at 600 K | Force constant (N/m) | 1000 ln β at 300 K | At 600 K |
| --- | --- | --- | --- | --- | --- | --- | --- | --- |
| Fe | 1 | 2.826 | 12.211 | 40.167 | 78.255 | 62 | 0.95 | 0.24 |
| Fe | 1 | 2.825 | 12.131 | 40.149 | 78.246 | 61 | 0.93 | 0.23 |
| Ni | 1 | 2.764 | 12.627 | 40.212 | 78.277 | 67 | 0.93 | 0.23 |
| Ni | 1 | 2.761 | 12.750 | 40.240 | 78.292 | 69 | 0.95 | 0.24 |
| Zn | 1 | 2.591 | 13.626 | 40.655 | 78.504 | 99 | 1.09 | 0.28 |
| Zn | 1 | 2.589 | 13.619 | 40.653 | 78.503 | 99 | 1.09 | 0.28 |
| I | 1 | 2.826 | 8.129 | 39.405 | 77.871 | 63 | 0.19 | 0.05 |
| I | 1 | 2.825 | 8.180 | 39.413 | 77.875 | 64 | 0.19 | 0.05 |
| I | 1 | 2.591 | 8.403 | 39.575 | 77.958 | 81 | 0.24 | 0.06 |
| I | 1 | 2.766 | 8.339 | 39.425 | 77.881 | 65 | 0.20 | 0.05 |
| I | 1 | 2.764 | 8.351 | 39.428 | 77.882 | 66 | 0.20 | 0.05 |
| I | 1 | 2.761 | 8.343 | 39.427 | 77.881 | 66 | 0.20 | 0.05 |
| I | 1 | 2.826 | 8.165 | 39.410 | 77.873 | 64 | 0.19 | 0.05 |
| I | 1 | 2.589 | 8.436 | 39.582 | 77.961 | 82 | 0.24 | 0.06 |
| I | 1 | 2.606 | 8.326 | 39.551 | 77.945 | 78 | 0.23 | 0.06 |
| I | 1 | 2.609 | 8.294 | 39.544 | 77.941 | 78 | 0.23 | 0.06 |
| I | 1 | 2.766 | 8.339 | 39.426 | 77.881 | 66 | 0.20 | 0.05 |
| I | 1 | 2.828 | 8.121 | 39.404 | 77.870 | 63 | 0.19 | 0.05 |

### Limits

As a test, six supercells were drawn from the harmonic phonons' own distribution of displacements, with zero-point motion. This is the rms force that the harmonic constants miss in them, as a share of the whole, at the first of 100, 300 and 600 K where it passes 40%. A large share need not shift an element's mean frequency much.

| T (K) | All atoms of S194 | Fe | Ni | Zn | I |
| --- | --- | --- | --- | --- | --- |
| 300 | 33% | 41% | 34% | 31% | 31% |
| 600 | 46% | 50% | 53% | 42% | 44% |

The motion is harmonic, so the peaks are symmetric. These values have no error bar of their own. The potential has no spins, so magnetic order, its heat capacity and its coupling to the lattice are left out. In S194 46% of the rms force at 600 K isn't harmonic, so its values at that temperature and above are rough. For Fe in S194 41% of the rms force isn't harmonic at 300 K, so that element's motion is rough from there. No separate long-range electric term is added to the phonons, so the splitting of longitudinal from transverse optical modes is missing at Γ and rough near it.
